# Simulated properties of Li2Cr2AsBr5, polymorph S11

The nominal charges in Li2Cr2AsBr5 are Li +1, Cr +3, As -3 and Br -1. A structure search gave the polymorphs and their orderings their names. Our DFT code, like VASP, is a plane-wave DFT code. r²SCAN+EpsX is a hybrid whose share of exact exchange is set by the crystal's calculated ε∞. These logs supplement a report on the compound, whose other calculations supply the inputs that aren't derived here.

## Magnetism of Li2Cr2AsBr5, polymorph S11

These runs look for the magnetic ground state. They fix a Hubbard U, try several fillings of the open shells, and go on to compare spin orders where there are any to compare.

Starting structure, polymorph S11, as r²SCAN+rVV10 relaxed it
atoms  volume (Å³ an atom)
60     23.112

Our DFT code, linear response in r²SCAN+U, polymorph S11, in a first state, with U in = Cr 4.0 eV, cell repeated 1×1×1
Crystal: 60 atoms, lattice volume = 1386.744 Å³
Cr (atom 12 and its equivalents): n₀ = 4.5625, χ₀ = -0.2313 eV⁻¹, χ = -0.1176 eV⁻¹, U = 4.036 eV
Cr (atom 13 and its equivalents): n₀ = 4.6320, χ₀ = -0.3132 eV⁻¹, χ = -0.1410 eV⁻¹, U = 3.768 eV
Cr (atom 14 and its equivalents): n₀ = 4.5623, χ₀ = -0.2344 eV⁻¹, χ = -0.1181 eV⁻¹, U = 4.052 eV
Cr (atom 15 and its equivalents): n₀ = 4.6290, χ₀ = -0.3100 eV⁻¹, χ = -0.1407 eV⁻¹, U = 3.751 eV
Cr (atom 16 and its equivalents): n₀ = 4.5796, χ₀ = -0.1487 eV⁻¹, χ = -0.1032 eV⁻¹, U = 2.964 eV
Cr (atom 17 and its equivalents): n₀ = 4.7590, χ₀ = -0.2649 eV⁻¹, χ = -0.1240 eV⁻¹, U = 4.248 eV
Cr (atom 18 and its equivalents): n₀ = 4.5781, χ₀ = -0.1511 eV⁻¹, χ = -0.1039 eV⁻¹, U = 3.007 eV
Cr (atom 19 and its equivalents): n₀ = 4.7591, χ₀ = -0.2859 eV⁻¹, χ = -0.1277 eV⁻¹, U = 4.296 eV
(the other sites' lines are left out, though they count in each element's mean)

Our DFT code, linear response in r²SCAN+U, polymorph S11, in the lowest state of an earlier search, with U in = Cr 3.72 eV, cell repeated 1×1×1
Crystal: 60 atoms, lattice volume = 1386.744 Å³
The response gave no U.

Mean energy of the shell's filled levels (eV), polymorph S11, and the U at which r²SCAN+U meets HSE06: U in + (HSE06 − at U in) / (at U in + 1 − at U in)
element  measured from                       HSE06  at U in  at U in + 1  U (eV)
Cr       the mean of the filled Br p levels  0.609  -0.353   -0.853       1.79

Our DFT code, linear response in r²SCAN+U, polymorph S11, in the lowest state of an earlier search, with U in = Cr 1.79 eV, cell repeated 1×1×1
Crystal: 60 atoms, lattice volume = 1386.744 Å³
Cr (atom 12 and its equivalents): n₀ = 4.6002, χ₀ = -0.4353 eV⁻¹, χ = -0.1405 eV⁻¹, U = 4.733 eV
Cr (atom 13 and its equivalents): n₀ = 4.7251, χ₀ = -0.4262 eV⁻¹, χ = -0.1490 eV⁻¹, U = 4.311 eV
Cr (atom 14 and its equivalents): n₀ = 4.6002, χ₀ = -0.4383 eV⁻¹, χ = -0.1408 eV⁻¹, U = 4.731 eV
Cr (atom 15 and its equivalents): n₀ = 4.7241, χ₀ = -0.4261 eV⁻¹, χ = -0.1491 eV⁻¹, U = 4.305 eV
Cr (atom 16 and its equivalents): n₀ = 4.6345, χ₀ = -0.1804 eV⁻¹, χ = -0.1149 eV⁻¹, U = 3.156 eV
Cr (atom 17 and its equivalents): n₀ = 4.7568, χ₀ = -0.3776 eV⁻¹, χ = -0.1409 eV⁻¹, U = 4.417 eV
Cr (atom 18 and its equivalents): n₀ = 4.6296, χ₀ = -0.2033 eV⁻¹, χ = -0.1191 eV⁻¹, U = 3.455 eV
Cr (atom 19 and its equivalents): n₀ = 4.7670, χ₀ = -0.4646 eV⁻¹, χ = -0.1483 eV⁻¹, U = 4.555 eV
(the other sites' lines are left out, though they count in each element's mean)

Our DFT code, linear response in r²SCAN+U, polymorph S11, in the lowest state of the search below, with U in = Cr 4.1 eV, cell repeated 1×1×1
Crystal: 60 atoms, lattice volume = 1386.744 Å³
The response gave no U.

Mean energy of the shell's filled levels (eV), polymorph S11, and the U at which r²SCAN+U meets HSE06: U in + (HSE06 − at U in) / (at U in + 1 − at U in)
element  measured from                       HSE06  at U in  at U in + 1  U (eV)
Cr       the mean of the filled Br p levels  0.609  -0.544   -0.981       1.46



Occupation-matrix control in r²SCAN+U, polymorph S11, Cr with 4 electrons: 9 of 9 starts converged (the shell has 5 high-spin fillings), and the lowest 9 are listed
start                     above lowest (eV an ion)  gap (eV)  moments (μB)
↑ z2 xz yz xy, ↓ none     0.0000                    0.13      Cr |m| 3.55 to 3.73 As |m| 0.12 to 0.32
↑ xz yz x2-y2 xy, ↓ none  0.0000                    0.12      Cr |m| 3.55 to 3.73 As |m| 0.12 to 0.32
↑ z2 xz x2-y2 xy, ↓ none  0.0000                    0.12      Cr |m| 3.55 to 3.73 As |m| 0.12 to 0.32
↑ z2 xz yz x2-y2, ↓ none  0.0000                    0.12      Cr |m| 3.55 to 3.73 As |m| 0.12 to 0.32
↑ z2 yz x2-y2 xy, ↓ none  0.0000                    0.12      Cr |m| 3.55 to 3.73 As |m| 0.12 to 0.32
↑ xz yz xy, ↓ xy          0.5145                    0.22      Cr |m| 1.61 to 3.79 As |m| 0.07 to 0.32
↑ xz yz xy, ↓ xz          0.6918                    0.24      Cr |m| 1.83 to 3.76 As |m| 0.10 to 0.15
↑ xz yz, ↓ xz yz          1.6004                    0.64      Cr |m| 0.00 to 1.73 As |m| 0.02 to 0.16
↑ xz xy, ↓ xz xy          1.6008                    0.64      Cr |m| 0.00 to 1.75 As |m| 0.01 to 0.16

Our DFT code, U-ramping in r²SCAN+U, polymorph S11 (some columns)
ramp step   1: up U = 0.0000 eV  F+E_penalty+E_count = -156094.42558842 eV  (n_scf = 37, accepted)
ramp step   2: up U = 0.2500 eV  F+E_penalty+E_count = -156093.23237558 eV  (n_scf = 21, accepted)
ramp step   3: up U = 0.5000 eV  F+E_penalty+E_count = -156092.05834326 eV  (n_scf = 21, accepted)
ramp step   4: up U = 1.0000 eV  F+E_penalty+E_count = -156089.76677295 eV  (n_scf = 22, accepted)
ramp step   5: up U = 1.5000 eV  F+E_penalty+E_count = -156087.54907548 eV  (n_scf = 22, accepted)
ramp step   6: up U = 2.2500 eV  F+E_penalty+E_count = -156084.35765711 eV  (n_scf = 24, accepted)
ramp step   7: up U = 3.0000 eV  F+E_penalty+E_count = -156081.32325219 eV  (n_scf = 28, accepted)
ramp step   8: up U = 3.7500 eV  F+E_penalty+E_count = -156078.44814997 eV  (n_scf = 36, rejected: om_jump)
ramp step   9: up U = 3.3750 eV  F+E_penalty+E_count = -156079.86523313 eV  (n_scf = 38, rejected: om_jump)
ramp step  10: up U = 3.1875 eV  F+E_penalty+E_count = -156080.58879972 eV  (n_scf = 33, accepted)
ramp step  11: up U = 3.3750 eV  F+E_penalty+E_count = -156079.86523313 eV  (n_scf = 30, accepted)
ramp step  12: up U = 3.7500 eV  F+E_penalty+E_count = -156078.44814997 eV  (n_scf = 24, accepted)
ramp step  13: up U = 4.1000 eV  F+E_penalty+E_count = -156077.15823633 eV  (n_scf = 23, accepted)

The routes to the ground state at that U, polymorph S11. Each is named for its start, which the run is free to leave. The fillings tried have the nominal charge's count of electrons, or one within an electron of it. Where none of them beat the state that the search began with, an element's lowest filling is that state's
route                          E (eV)         gap (eV)  moments (μB)
lowest of all                  -156077.36023  0.186     Cr |m| 3.55 to 3.73 As -0.12,-0.12,-0.14,-0.08,-0.08,-0.13
each element's lowest filling  -156077.15604  0.116     Cr |m| 3.55 to 3.73 As -0.13,-0.13,-0.13,-0.31,-0.32,-0.12
Our code's search              -156077.36023  0.186     Cr |m| 3.55 to 3.73 As -0.12,-0.12,-0.14,-0.08,-0.08,-0.13
U-ramping                      -156077.15646  0.122     Cr |m| 3.55 to 3.73 As -0.13,-0.13,-0.13,-0.31,-0.32,-0.12

Unlike fillings after relaxation of the cell and atoms in r²SCAN+U+D4, polymorph S11. The spin orders are calculated on filling 1
state      atoms  volume (Å³ an atom)  space group  E (eV)         gap (eV)  moments (μB)
filling 1  60     24.539               P2_1/m       -156084.73278  0.53      Cr |m| 3.63 to 3.82 As -0.15,-0.15,-0.15,-0.15,-0.15,-0.15
filling 2  60     24.491               P1           -156075.90397  0.534     Cr |m| 1.74 to 3.90 As -0.13,-0.15,-0.15,-0.15,-0.15,-0.09

The same in HSE06+D4, polymorph S11
state      E (eV)         gap (eV)  moments (μB)
filling 1  -155752.8739   0.878     Cr |m| 3.58 to 3.69
filling 2  -155743.60118  0.962     Cr |m| 1.80 to 3.75

The primitive cell to which the supercells and wavevectors below refer, and its spins, polymorph S11
a =   8.4308   0.0684  -0.1126  (Å; length 8.432)
b =   3.5121   9.9790   0.3961  (Å; length 10.586)
c =   3.2362   4.7967  17.7201  (Å; length 18.641)
element  fractional position   moment (μB)
Cr       0.0524 0.7352 0.2553  +3.63
Cr       0.2508 0.4765 0.9723  +3.83
Cr       0.6552 0.5459 0.7397  +3.63
Cr       0.4568 0.8046 0.0226  +3.83
Cr       0.3858 0.4019 0.2553  +3.63
Cr       0.5841 0.1432 0.9723  +3.83
Cr       0.9885 0.2126 0.7397  +3.63
Cr       0.7901 0.4713 0.0226  +3.83
Cr       0.7191 0.0685 0.2553  +3.63
Cr       0.9175 0.8098 0.9723  +3.83
Cr       0.3218 0.8792 0.7397  +3.63
Cr       0.1235 0.1379 0.0226  +3.83

Collinear spin orders in r²SCAN+U, polymorph S11: the lowest 14 of 33, each against parallel spins in its own supercell (rows of the matrix on the primitive cell)
supercell    spins                     above parallel (meV a primitive cell)  gap (eV)
110/020/001  ddudddudduuuduuuduuuddud  0.767                                  0.66
100/010/001  uuduuuduuudu              12.152                                 0.53
101/011/002  uuudduduuduuddduududuudd  24.644                                 0.66
100/010/001  udududududud              25.780                                 0.53
101/011/002  dduuddudduddududuuduuduu  168.745                                0.34
100/010/001  uudduudduudd              295.039                                0.49
100/010/001  uuuduuuduuud              302.053                                0.49
100/010/001  udduudduuddu              308.302                                0.52
101/011/002  duudduuuuduuuududddduudu  326.370                                0.23
101/011/002  dudududdudddududdduuduuu  371.458                                0.38
101/011/002  dddduddududuuduuuuududdd  446.627                                0.20
100/010/001  uuuuudduduud              475.157                                0.06
101/010/002  dddddddududuuuuuuuddudud  482.182                                0.43
100/010/001  uudddududduu              482.665                                0.07

The order that is called the lowest from here on, polymorph S11
uuuuuuuuuuuu in 100/010/001

Heisenberg fit, E = −Σ J s·s′ over pairs of unit spins within 9.5 Å, polymorph S11: 33 orders, rms energy 502.144 meV, rms miss of an order that is left out 59.993 meV
pair   distance (Å)  pairs a cell  J (meV)         error (meV)
Cr–Cr  3.69–3.69     12            24.861          1.327
Cr–Cr  3.86–3.86     6             -3.808          2.463
Cr–Cr  4.77–4.77     6             25.997          2.388
Cr–Cr  5.07–5.08     12            -0.205          1.423
Cr–Cr  5.32–5.32     6             1.565           1.868
Cr–Cr  6.47–6.49     18            0.458           1.044
Cr–Cr  6.85–6.86     12            not determined
Cr–Cr  7.07–7.07     6             not determined
Cr–Cr  7.27–7.29     12            not determined
Cr–Cr  7.38–7.38     12            not determined
Cr–Cr  7.53–7.58     18            not determined
Cr–Cr  8.38–8.44     36            not determined
Cr–Cr  8.61–8.62     12            not determined
Cr–Cr  8.91–8.91     6             not determined
Cr–Cr  9.09–9.11     12            not determined
Cr–Cr  9.23–9.24     6             not determined

Our DFT code, HSE06, polymorph S11, the lowest order, run in supercell 110/020/001
Crystal: 120 atoms, lattice volume = 2944.715 Å³
Magnetization: 96.0000 μB (552.0000 up, 456.0000 down)
Absolute magnetization: 104.1524 μB (∫|ρ↑−ρ↓|, with the PAW one-centre terms)
E sigma→0 (E₀):  -311477.199837 eV

Our DFT code, HSE06, polymorph S11, a rival (ddudddudduuuduuuduuuddud in 110/020/001), run in supercell 110/020/001
Crystal: 120 atoms, lattice volume = 2944.715 Å³
Magnetization: 0.0000 μB (504.0000 up, 504.0000 down)
Absolute magnetization: 104.0081 μB (∫|ρ↑−ρ↓|, with the PAW one-centre terms)
E sigma→0 (E₀):  -311477.362676 eV

Classical Monte Carlo on the fitted couplings, without anisotropy, polymorph S11. Those that aren't determined keep the damped fit's own values. The order parameter m is the root of the spins' share in their strongest wavevector, and the other columns are the largest cell's. χ is from the net moment's mean square with nothing subtracted, so in a cell with a net moment it grows with the cell
T (K)  m, 384 spins  m, 1728 spins  m, 3840 spins  C (k_B a spin)  χ (μB/T a spin)  net moment / saturation  wavevector
18.6   0.799         0.753          0.804          0.95            0.121            0.012                    0.5 0.5 0.5
22.9   0.715         0.678          0.564          1.09            0.118            0.014                    0.5 0.5 0.25
30.4   0.859         0.674          0.645          0.93            0.121            0.016                    0.5 0.5 0.25
40.4   0.760         0.674          0.615          1.04            0.0977           0.017                    0.5 0.5 0.25
50     0.708         0.581          0.597          1.04            0.116            0.020                    0.5 0.5 0.25
66.3   0.679         0.571          0.513          1.10            0.0943           0.021                    0.5 0.5 0.5
82     0.601         0.560          0.484          1.38            0.108            0.025                    0.5 0.5 0.5
109    0.550         0.452          0.419          0.97            0.078            0.025                    0.5 0.5 0.25
144    0.490         0.397          0.347          0.92            0.0563           0.024                    0.5 0.5 0.25
178    0.430         0.347          0.249          1.15            0.0495           0.025                    0.5 0.5 0.25
237    0.337         0.202          0.143          0.83            0.04             0.026                    0.5 0.5 0.25
300    0.301         0.164          0.117          0.70            0.0294           0.025                    0.5 0.5 0.25

Peaks in that Monte Carlo, polymorph S11
spins  peak of m's variance (K)  maximum of smoothed C (K)  its height (k_B a spin)
384    13.4                      32.7                       1.13
1728   65.15                     40.4                       1.21
3840   60.93                     88                         1.24
peak of m's variance for 8 sets of couplings drawn from the fit's errors, each cooled through half as many temperatures, 384 spins (K): 133.8, 99.79, 23.81, 82.54, 96.49, 49.01, 47.95, 60.77
their standard deviation (K): 35.49
m at the lowest temperature (2 K), from the smallest cell to the largest: 0.786, 0.877, 0.904
the largest cell's strongest wavevector at the 32 temperatures below the peak: 0.5 0.5 0.5 at 15; 0.5 0.5 0.25 at 14; 0.5 0.5 0 at 3
its highest m there: 0.918
m stays large well above the peak of its variance, so that peak may lie below the temperature at which the order is lost
changes of that wavevector where m > 0.7: 18.55–32.66 K, [0.5, 0.5, 0.5] to [0.5, 0.5, 0.25]

The lowest order after its own relaxation in r²SCAN+U+D4, polymorph S11
state         atoms  volume (Å³ an atom)  space group  E (eV)         gap (eV)  moments (μB)
lowest order  60     24.539               P2_1/m       -156084.73278  0.53      Cr |m| 3.63 to 3.82 As -0.15,-0.15,-0.15,-0.15,-0.15,-0.15



Our DFT code, the lowest of the runs with spin–orbit coupling, polymorph S11. Fully relativistic potentials give this energy a zero of its own.
r²SCAN+U gives a shell that isn't half full too little orbital moment, in an f shell by several times, so its orbital and total moments here are unreliable
Magnetization: |M| = 48.0023 μB,  M = (+46.7705, +10.4199, +2.8573) μB
E sigma→0 (E₀):  -155946.254984 eV
--- Hubbard shell moments (per corrected site; Tr N in electrons; μ in μ_B) ---
  shell 0 (Cr): Tr N=4.5505  μ_S=(+3.8831, +0.8652, +0.2354)  μ_L=(-0.0003, +0.0001, -0.0008)  μ=(+3.8828, +0.8653, +0.2346)
  shell 1 (Cr): Tr N=4.7430  μ_S=(+4.1330, +0.9208, +0.2514)  μ_L=(-0.0042, -0.0020, +0.0005)  μ=(+4.1288, +0.9188, +0.2519)
  shell 2 (Cr): Tr N=4.5505  μ_S=(+3.8830, +0.8652, +0.2354)  μ_L=(-0.0003, +0.0001, -0.0008)  μ=(+3.8827, +0.8653, +0.2346)
  shell 3 (Cr): Tr N=4.7430  μ_S=(+4.1331, +0.9208, +0.2514)  μ_L=(-0.0042, -0.0020, +0.0005)  μ=(+4.1289, +0.9188, +0.2519)
  shell 4 (Cr): Tr N=4.5505  μ_S=(+3.8831, +0.8652, +0.2354)  μ_L=(-0.0003, +0.0001, -0.0008)  μ=(+3.8828, +0.8653, +0.2346)
  (the other shells' lines are left out)

Our DFT code, high-frequency dielectric tensor by linear response in HSE06, polymorph S11, and the hybrid's share of exact exchange
  5.167   -0.652    0.121
 -0.652    6.160    0.206
  0.121    0.206    3.576
3 / trace = 3 / 14.903 = 0.201
Our DFT code warned that the k-mesh looks too coarse for this response.

On the structure relaxed in r2SCAN+EpsX+D4, polymorph S11 (60 atoms, P2_1/m, 23.812 Å³ an atom). The gaps are between the points of a coarse k-mesh, and so are upper limits
method and order              E (eV)         gap (eV)  net moment (μB)  moments (μB)
r2SCAN+EpsX+D4, lowest order  -156074.75912  1.608     48.0             Cr |m| 3.57 to 3.64
HSE06+D4, lowest order        -155753.44166  1.018     48.0             Cr |m| 3.55 to 3.61

The lowest order's own cell after that relaxation, and its moments over 0.3 μB, polymorph S11
a =   8.3119   0.0590  -0.1252  (Å; length 8.313)
b =   3.4518   9.8466   0.3829  (Å; length 10.441)
c =   3.1586   4.7198  17.6607  (Å; length 18.551)
element  fractional position   moment (μB)
Cr       0.0518 0.7356 0.2549  +3.57
Cr       0.2546 0.4754 0.9785  +3.64
Cr       0.6558 0.5455 0.7401  +3.57
Cr       0.4531 0.8057 0.0165  +3.64
Cr       0.3852 0.4023 0.2549  +3.57
Cr       0.5879 0.1421 0.9784  +3.64
Cr       0.9891 0.2122 0.7401  +3.57
Cr       0.7864 0.4723 0.0165  +3.64
Cr       0.7185 0.0690 0.2549  +3.57
Cr       0.9212 0.8088 0.9784  +3.64
Cr       0.3225 0.8788 0.7401  +3.57
Cr       0.1197 0.1390 0.0165  +3.64

### Limits

An order is the lowest only among the collinear ones that were tried, and on the one state of the open shells that they started from. Any temperature is for classical spins with fitted couplings. For an open f shell that isn't half filled, those leave out the shell's large anisotropy, and the temperature is no prediction.

## Charges and bonding of Li2Cr2AsBr5 in polymorph S11

It is one ordered structure, in space group P1.

Bader's analysis divides space at the surfaces across which the electron density has no gradient, so that each nucleus has a basin. The basins were found in the density of all electrons, rebuilt from the projector-augmented waves, with the weights of Yu and Trinkle in critic2. The smooth valence density was then added up in them, since a grid can't resolve the cusps at the nuclei.

The cell has 60 atoms, and these vectors in Å, which fix the axes x, y and z and all fractional coordinates: a₁ = (8.3484, 0.0000, 0.0000); a₂ = (3.3982, 9.8057, 0.0000); a₃ = (3.3988, 3.9469, 16.9401). The density is that of r²SCAN+rVV10 in VASP at 600 eV, on a 4×4×2 mesh of k-points, and is tabulated on a grid of 144×180×300 points. A Hubbard U − J of 2.1 eV on the d shell of Cr is added, as calculated in VASP for this composition, chosen within the range tried to match HSE06's moment, and the structure is kept as it was relaxed, without a U and with the relaxation's own spins. That relaxation ended with no gap. The spins are in the lowest collinear order that was found for a cell of 60 atoms, with all parallel.

```
       N       E                     dE             d eps       ncg     rms          rms(c)
DAV:   1     0.138924405773E+05    0.13892E+05   -0.16277E+05 45208   0.395E+03
DAV:   2     0.367204943813E+04   -0.10220E+05   -0.93469E+04 37080   0.169E+03
DAV:   3     0.904206585783E+02   -0.35816E+04   -0.33754E+04 45856   0.748E+02
DAV:   4    -0.733848295762E+03   -0.82427E+03   -0.76596E+03 52016   0.418E+02
DAV:   5    -0.899829826456E+03   -0.16598E+03   -0.15597E+03 50128   0.247E+02
DAV:   6    -0.924328071685E+03   -0.24498E+02   -0.23005E+02 48328   0.893E+01    0.770E+01
DAV:   7    -0.758508862592E+03    0.16582E+03   -0.27260E+02 46520   0.130E+02    0.372E+01
DAV:   8    -0.774114389086E+03   -0.15606E+02   -0.61307E+01 47392   0.339E+01    0.273E+01
DAV:   9    -0.778354528352E+03   -0.42401E+01   -0.13095E+01 45336   0.225E+01    0.156E+01
DAV:  10    -0.778491430585E+03   -0.13690E+00   -0.59557E+00 44824   0.147E+01    0.846E+00
DAV:  11    -0.778779041671E+03   -0.28761E+00   -0.19853E+00 46400   0.800E+00    0.551E+00
DAV:  12    -0.778893644996E+03   -0.11460E+00   -0.44843E-01 49592   0.410E+00    0.174E+00
DAV:  13    -0.778902372837E+03   -0.87278E-02   -0.30578E-01 47768   0.243E+00    0.108E+00
DAV:  14    -0.778867894044E+03    0.34479E-01   -0.61001E-02 47448   0.135E+00    0.683E-01
DAV:  15    -0.778849222800E+03    0.18671E-01   -0.55360E-02 47952   0.117E+00    0.517E-01
DAV:  16    -0.778841755675E+03    0.74671E-02   -0.22625E-02 47920   0.116E+00    0.333E-01
DAV:  17    -0.778836556431E+03    0.51992E-02   -0.21848E-02 48256   0.130E+00    0.218E-01
DAV:  18    -0.778838966281E+03   -0.24098E-02   -0.26541E-02 45352   0.569E-01    0.168E-01
DAV:  19    -0.778839396984E+03   -0.43070E-03   -0.20711E-03 44648   0.272E-01    0.105E-01
DAV:  20    -0.778839700971E+03   -0.30399E-03   -0.60203E-04 40800   0.192E-01    0.660E-02
DAV:  21    -0.778839721618E+03   -0.20647E-04   -0.20842E-04 33640   0.121E-01    0.397E-02
DAV:  22    -0.778839731059E+03   -0.94405E-05   -0.15004E-04 29352   0.849E-02
   1 F= -.77883973E+03 E0= -.77881137E+03  d E =-.567281E-01  mag=    45.9968
```

This is critic2's table, with the atoms in order of atomic number. Volumes are in bohr³, each of 0.14818 Å³. The last column has the valence electrons in each basin, and the columns cp, ncp and mult, which label the sites, aren't used. Nor are Pop and Lap, the sums of the whole density and its Laplacian, which the cusps spoil.

```
* Integrated atomic properties
# Integrable properties 1 to 4
# Id   cp   ncp   Name  Z   mult     Volume            Pop             Lap          electrons
  1    1    1      Li   3   --   2.54266841E+01  2.09442783E+00 -3.35308859E-01  2.09473031E+00
  2    2    2      Li   3   --   2.50731196E+01  2.09674155E+00 -1.95040606E+00  2.09582347E+00
  3    3    3      Li   3   --   2.50898088E+01  2.09571635E+00  5.02196526E+00  2.09591530E+00
  4    4    4      Li   3   --   2.54038546E+01  2.09451584E+00  1.17336615E+00  2.09476537E+00
  5    5    5      Li   3   --   2.52454253E+01  2.09542391E+00  7.72907500E+00  2.09513268E+00
  6    6    6      Li   3   --   2.52314865E+01  2.09540095E+00 -7.08068969E-01  2.09551013E+00
  7    7    7      Li   3   --   2.51634047E+01  2.09595446E+00  4.11825068E-01  2.09589587E+00
  8    8    8      Li   3   --   2.52454544E+01  2.09515623E+00 -1.54281484E+00  2.09512195E+00
  9    9    9      Li   3   --   2.52648982E+01  2.09511717E+00  3.85042116E+00  2.09510449E+00
  10   10   10     Li   3   --   2.51736538E+01  2.09572279E+00 -2.57888996E+00  2.09595495E+00
  11   11   11     Li   3   --   2.52365390E+01  2.09513356E+00 -1.11848981E-01  2.09555720E+00
  12   12   12     Li   3   --   2.52251468E+01  2.09524097E+00  2.02693048E+00  2.09522628E+00
  13   13   13     Cr   24  --   8.45836054E+01  2.22273592E+01  3.86928941E-01  1.26873750E+01
  14   14   14     Cr   24  --   9.08156209E+01  2.24417003E+01 -2.60768969E-01  1.28556133E+01
  15   15   15     Cr   24  --   8.44604087E+01  2.27893732E+01 -3.44083694E-01  1.26868928E+01
  16   16   16     Cr   24  --   9.08430823E+01  2.28761055E+01 -7.64771220E-01  1.28545373E+01
  17   17   17     Cr   24  --   9.15172202E+01  2.41532887E+01  6.33673964E+00  1.27316549E+01
  18   18   18     Cr   24  --   9.05235766E+01  2.23837847E+01 -4.15151475E-01  1.28822828E+01
  19   19   19     Cr   24  --   8.89830523E+01  2.22163144E+01 -7.59024923E-01  1.27274518E+01
  20   20   20     Cr   24  --   8.53923080E+01  2.30187378E+01 -8.83973699E-01  1.28633537E+01
  21   21   21     Cr   24  --   8.94154919E+01  2.26650522E+01 -1.57264822E-01  1.27282253E+01
  22   22   22     Cr   24  --   8.55572484E+01  2.22648385E+01 -6.72035502E-01  1.28637512E+01
  23   23   23     Cr   24  --   9.12697975E+01  2.19322649E+01 -6.26380329E+00  1.27313390E+01
  24   24   24     Cr   24  --   9.04276689E+01  2.23979985E+01 -7.00613636E-01  1.28812008E+01
  25   25   25     As   33  --   1.82688351E+02  3.29523635E+01  6.57857266E-01  1.54718879E+01
  26   26   26     As   33  --   1.83307914E+02  3.22820051E+01  7.95077014E-01  1.54650477E+01
  27   27   27     As   33  --   1.90643892E+02  3.22526723E+01  6.56454328E-01  1.54599753E+01
  28   28   28     As   33  --   1.92553001E+02  3.55192732E+01  8.16725548E-01  1.56968293E+01
  29   29   29     As   33  --   1.92165053E+02  3.37945769E+01 -8.64348695E-02  1.56974072E+01
  30   30   30     As   33  --   1.91209671E+02  3.24053509E+01  6.62152339E-01  1.54618546E+01
  31   31   31     Br   35  --   2.16045234E+02  3.49276374E+01  3.03523757E-01  7.64010842E+00
  32   32   32     Br   35  --   2.44327525E+02  3.92364523E+01 -6.60983941E+00  7.89384727E+00
  33   33   33     Br   35  --   2.28549014E+02  3.49217362E+01 -1.57509577E+00  7.87630987E+00
  34   34   34     Br   35  --   2.25816662E+02  3.48000887E+01 -4.46293240E+00  7.63354361E+00
  35   35   35     Br   35  --   2.44342232E+02  3.45618969E+01 -5.27155865E-01  7.89365152E+00
  36   36   36     Br   35  --   2.30508923E+02  3.48511510E+01  8.46576904E-01  7.64179560E+00
  37   37   37     Br   35  --   2.28255295E+02  3.51989998E+01  5.41659303E-01  7.87651965E+00
  38   38   38     Br   35  --   2.15190771E+02  3.55024464E+01  3.46541454E-02  7.63981175E+00
  39   39   39     Br   35  --   2.29680872E+02  3.47981578E+01 -1.74713683E-01  7.64159556E+00
  40   40   40     Br   35  --   2.25412691E+02  3.63844150E+01  2.44602200E+00  7.63388454E+00
  41   41   41     Br   35  --   2.10406010E+02  3.54236573E+01  2.29416781E-01  7.63128726E+00
  42   42   42     Br   35  --   2.44285210E+02  3.45102901E+01 -6.61020895E-01  7.89317506E+00
  43   43   43     Br   35  --   2.24579136E+02  3.47141996E+01 -1.63661363E+00  7.87245464E+00
  44   44   44     Br   35  --   2.30838196E+02  3.49329381E+01 -1.89514078E+00  7.64320441E+00
  45   45   45     Br   35  --   2.44447714E+02  3.45986952E+01 -3.85076884E-01  7.89261938E+00
  46   46   46     Br   35  --   2.26994294E+02  3.49459859E+01 -5.01833720E-01  7.63621802E+00
  47   47   47     Br   35  --   2.26213169E+02  3.72701760E+01  4.20904648E+00  7.87407055E+00
  48   48   48     Br   35  --   2.16590614E+02  3.43880111E+01  5.53775383E-01  7.63911173E+00
  49   49   49     Br   35  --   2.34307816E+02  3.59647839E+01  2.00187414E+00  7.65208571E+00
  50   50   50     Br   35  --   2.26884448E+02  3.43290924E+01 -1.36385249E+00  7.63524370E+00
  51   51   51     Br   35  --   2.16939840E+02  3.65637935E+01 -6.57726511E-01  7.63867832E+00
  52   52   52     Br   35  --   2.44208393E+02  3.85415547E+01 -4.61411802E+00  7.89295702E+00
  53   53   53     Br   35  --   2.26169748E+02  3.44740392E+01  1.21172711E+00  7.87340262E+00
  54   54   54     Br   35  --   2.27618159E+02  3.47744110E+01  5.68444822E-02  7.63540432E+00
  55   55   55     Br   35  --   2.44007919E+02  3.65526249E+01 -3.23017387E+00  7.89327298E+00
  56   56   56     Br   35  --   2.34575874E+02  3.51570042E+01 -2.01808403E+00  7.65345940E+00
  57   57   57     Br   35  --   2.24594573E+02  3.55954061E+01  4.31024645E+00  7.87148750E+00
  58   58   58     Br   35  --   2.09986348E+02  3.70736018E+01 -3.95463235E-02  7.63118145E+00
  59   59   59     Br   35  --   2.26680799E+02  3.58919573E+01  9.03844647E-01  7.63611121E+00
  60   60   60     Br   35  --   2.30617232E+02  3.43742081E+01  7.13458279E-01  7.64208897E+00
------------------------------------------------------------------------------------------------
  Sum                            9.35821115E+03  1.56097702E+03 -1.87481142E-11  5.04000000E+02
```

critic2 took 28.9 s, reading the grids included, with 16 threads (AMD EPYC).

The basins hold 504.000 of the cell's 504 valence electrons, and fill 1386.74 of its 1386.74 Å³. An atom's charge is the valence count that the calculation gives it, less the electrons N in its basin. Its radius is that of a sphere of the basin's volume.

The moments are sums of VASP's spin density in soft-edged spheres round the atoms, as large as can be without overlapping (radii Cr 1.14 Å, As 1.14 Å). They miss the spin between the spheres, so they can lie below VASP's projected moments.

| Site | Atoms | Fractional position | Valence | N | Charge (e) | Volume (Å³) | Radius (Å) | Moment in a sphere (μB) |
| --- | --- | --- | --- | --- | --- | --- | --- | --- |
| Li1 | 1 | 0.703 0.713 0.415 | 3 | 2.095 | +0.905 | 3.77 | 0.97 | 0.00 |
| Li2 | 1 | 0.334 0.732 0.573 | 3 | 2.096 | +0.904 | 3.72 | 0.96 | 0.00 |
| Li3 | 1 | 0.372 0.549 0.423 | 3 | 2.096 | +0.904 | 3.72 | 0.96 | 0.00 |
| Li4 | 1 | 0.002 0.568 0.581 | 3 | 2.095 | +0.905 | 3.76 | 0.97 | 0.00 |
| Li5 | 1 | 0.033 0.383 0.413 | 3 | 2.095 | +0.905 | 3.74 | 0.96 | 0.00 |
| Li6 | 1 | 0.663 0.401 0.574 | 3 | 2.095 | +0.905 | 3.74 | 0.96 | 0.00 |
| Li7 | 1 | 0.708 0.214 0.423 | 3 | 2.096 | +0.904 | 3.73 | 0.96 | 0.00 |
| Li8 | 1 | 0.337 0.233 0.583 | 3 | 2.095 | +0.905 | 3.74 | 0.96 | 0.00 |
| Li9 | 1 | 0.368 0.048 0.411 | 3 | 2.095 | +0.905 | 3.74 | 0.96 | 0.00 |
| Li10 | 1 | 0.997 0.067 0.571 | 3 | 2.096 | +0.904 | 3.73 | 0.96 | 0.00 |
| Li11 | 1 | 0.044 0.879 0.422 | 3 | 2.096 | +0.904 | 3.74 | 0.96 | 0.00 |
| Li12 | 1 | 0.674 0.897 0.583 | 3 | 2.095 | +0.905 | 3.74 | 0.96 | 0.00 |
| Cr1 | 1 | 0.089 0.705 0.232 | 14 | 12.687 | +1.313 | 12.53 | 1.44 | +3.44 |
| Cr2 | 1 | 0.266 0.493 0.988 | 14 | 12.856 | +1.144 | 13.46 | 1.48 | +3.50 |
| Cr3 | 1 | 0.618 0.576 0.764 | 14 | 12.687 | +1.313 | 12.52 | 1.44 | +3.44 |
| Cr4 | 1 | 0.443 0.788 0.007 | 14 | 12.854 | +1.146 | 13.46 | 1.48 | +3.50 |
| Cr5 | 1 | 0.418 0.367 0.249 | 14 | 12.732 | +1.268 | 13.56 | 1.48 | +3.55 |
| Cr6 | 1 | 0.588 0.142 0.986 | 14 | 12.882 | +1.118 | 13.41 | 1.47 | +3.57 |
| Cr7 | 1 | 0.955 0.246 0.750 | 14 | 12.727 | +1.273 | 13.19 | 1.47 | +3.55 |
| Cr8 | 1 | 0.803 0.474 0.997 | 14 | 12.863 | +1.137 | 12.65 | 1.45 | +3.46 |
| Cr9 | 1 | 0.752 0.034 0.247 | 14 | 12.728 | +1.272 | 13.25 | 1.47 | +3.55 |
| Cr10 | 1 | 0.905 0.806 0.998 | 14 | 12.864 | +1.136 | 12.68 | 1.45 | +3.46 |
| Cr11 | 1 | 0.289 0.914 0.745 | 14 | 12.731 | +1.269 | 13.52 | 1.48 | +3.55 |
| Cr12 | 1 | 0.122 0.140 0.008 | 14 | 12.881 | +1.119 | 13.40 | 1.47 | +3.57 |
| As1 | 1 | 0.828 0.256 0.942 | 15 | 15.472 | -0.472 | 27.07 | 1.86 | -0.05 |
| As2 | 1 | 0.883 0.025 0.052 | 15 | 15.465 | -0.465 | 27.16 | 1.86 | -0.05 |
| As3 | 1 | 0.143 0.919 0.952 | 15 | 15.460 | -0.460 | 28.25 | 1.89 | -0.04 |
| As4 | 1 | 0.179 0.696 0.066 | 15 | 15.697 | -0.697 | 28.53 | 1.90 | -0.20 |
| As5 | 1 | 0.529 0.585 0.929 | 15 | 15.697 | -0.697 | 28.48 | 1.89 | -0.20 |
| As6 | 1 | 0.566 0.361 0.042 | 15 | 15.462 | -0.462 | 28.33 | 1.89 | -0.04 |
| Br1 | 1 | 0.385 0.993 0.084 | 7 | 7.640 | -0.640 | 32.01 | 1.97 | -0.03 |
| Br2 | 1 | 0.375 0.799 0.414 | 7 | 7.894 | -0.894 | 36.21 | 2.05 | 0.00 |
| Br3 | 1 | 0.038 0.633 0.413 | 7 | 7.876 | -0.876 | 33.87 | 2.01 | +0.01 |
| Br4 | 1 | 0.402 0.614 0.250 | 7 | 7.633 | -0.633 | 33.46 | 2.00 | -0.04 |
| Br5 | 1 | 0.331 0.482 0.581 | 7 | 7.894 | -0.894 | 36.21 | 2.05 | 0.00 |
| Br6 | 1 | 0.764 0.790 0.242 | 7 | 7.642 | -0.642 | 34.16 | 2.01 | -0.03 |
| Br7 | 1 | 0.668 0.648 0.583 | 7 | 7.877 | -0.877 | 33.82 | 2.01 | +0.01 |
| Br8 | 1 | 0.324 0.289 0.911 | 7 | 7.640 | -0.640 | 31.89 | 1.97 | -0.03 |
| Br9 | 1 | 0.943 0.492 0.753 | 7 | 7.642 | -0.642 | 34.04 | 2.01 | -0.03 |
| Br10 | 1 | 0.305 0.666 0.746 | 7 | 7.634 | -0.634 | 33.40 | 2.00 | -0.04 |
| Br11 | 1 | 0.709 0.656 0.085 | 7 | 7.631 | -0.631 | 31.18 | 1.95 | -0.03 |
| Br12 | 1 | 0.705 0.466 0.415 | 7 | 7.893 | -0.893 | 36.20 | 2.05 | 0.00 |
| Br13 | 1 | 0.372 0.297 0.416 | 7 | 7.872 | -0.872 | 33.28 | 2.00 | +0.02 |
| Br14 | 1 | 0.738 0.281 0.248 | 7 | 7.643 | -0.643 | 34.21 | 2.01 | -0.04 |
| Br15 | 1 | 0.666 0.148 0.582 | 7 | 7.893 | -0.893 | 36.22 | 2.05 | 0.00 |
| Br16 | 1 | 0.097 0.454 0.246 | 7 | 7.636 | -0.636 | 33.64 | 2.00 | -0.03 |
| Br17 | 1 | 0.000 0.315 0.581 | 7 | 7.874 | -0.874 | 33.52 | 2.00 | +0.02 |
| Br18 | 1 | 0.651 0.942 0.912 | 7 | 7.639 | -0.639 | 32.10 | 1.97 | -0.03 |
| Br19 | 1 | 0.276 0.157 0.753 | 7 | 7.652 | -0.652 | 34.72 | 2.02 | -0.03 |
| Br20 | 1 | 0.635 0.335 0.749 | 7 | 7.635 | -0.635 | 33.62 | 2.00 | -0.04 |
| Br21 | 1 | 0.057 0.338 0.083 | 7 | 7.639 | -0.639 | 32.15 | 1.97 | -0.03 |
| Br22 | 1 | 0.040 0.133 0.413 | 7 | 7.893 | -0.893 | 36.19 | 2.05 | 0.00 |
| Br23 | 1 | 0.706 0.965 0.415 | 7 | 7.873 | -0.873 | 33.51 | 2.00 | +0.02 |
| Br24 | 1 | 0.072 0.946 0.246 | 7 | 7.635 | -0.635 | 33.73 | 2.00 | -0.04 |
| Br25 | 1 | 0.001 0.815 0.581 | 7 | 7.893 | -0.893 | 36.16 | 2.05 | 0.00 |
| Br26 | 1 | 0.432 0.124 0.242 | 7 | 7.654 | -0.654 | 34.76 | 2.02 | -0.03 |
| Br27 | 1 | 0.334 0.984 0.579 | 7 | 7.872 | -0.872 | 33.28 | 2.00 | +0.02 |
| Br28 | 1 | 0.999 0.624 0.910 | 7 | 7.631 | -0.631 | 31.12 | 1.95 | -0.03 |
| Br29 | 1 | 0.610 0.827 0.750 | 7 | 7.636 | -0.636 | 33.59 | 2.00 | -0.03 |
| Br30 | 1 | 0.969 0.000 0.748 | 7 | 7.642 | -0.642 | 34.17 | 2.01 | -0.04 |

For an error bar the charges were found again in r²SCAN+U with lighter settings: 500 eV, a 2×1×1 mesh, a grid of 120×144×250 points and no rVV10.

```
* Integrated atomic properties
# Integrable properties 1 to 4
# Id   cp   ncp   Name  Z   mult     Volume            Pop             Lap          electrons
  1    1    1      Li   3   --   2.56022755E+01  2.09427621E+00  3.56746198E-01  2.09484773E+00
  2    2    2      Li   3   --   2.52401503E+01  2.09538611E+00 -5.60935479E-01  2.09597451E+00
  3    3    3      Li   3   --   2.52551096E+01  2.09565079E+00  5.53898102E-01  2.09598437E+00
  4    4    4      Li   3   --   2.55796899E+01  2.09567283E+00  2.67992338E-01  2.09482804E+00
  5    5    5      Li   3   --   2.54209007E+01  2.09668299E+00  2.68923679E+00  2.09531124E+00
  6    6    6      Li   3   --   2.54007380E+01  2.09461810E+00 -4.18680713E-01  2.09563197E+00
  7    7    7      Li   3   --   2.53361700E+01  2.09727717E+00  4.67612632E-01  2.09603054E+00
  8    8    8      Li   3   --   2.54176669E+01  2.09471259E+00  1.02611563E+00  2.09522909E+00
  9    9    9      Li   3   --   2.54501701E+01  2.09559939E+00 -2.15403735E-01  2.09535482E+00
  10   10   10     Li   3   --   2.53495640E+01  2.09534711E+00  8.85956880E-01  2.09615205E+00
  11   11   11     Li   3   --   2.54100071E+01  2.09473577E+00  4.06803381E-01  2.09567367E+00
  12   12   12     Li   3   --   2.53918596E+01  2.09593884E+00  4.29890397E-01  2.09523747E+00
  13   13   13     Cr   24  --   8.44624461E+01  2.18686223E+01  2.47319783E+00  1.26828221E+01
  14   14   14     Cr   24  --   9.05982777E+01  2.88943011E+01 -4.14036427E+00  1.28490177E+01
  15   15   15     Cr   24  --   8.43355394E+01  2.71864963E+01  1.73231939E+01  1.26818627E+01
  16   16   16     Cr   24  --   9.06184238E+01  2.24283795E+01 -5.23560094E-01  1.28475670E+01
  17   17   17     Cr   24  --   9.12697005E+01  2.27429636E+01  6.29622076E+00  1.27255158E+01
  18   18   18     Cr   24  --   9.01810287E+01  2.17035717E+01 -2.37951180E-01  1.28732725E+01
  19   19   19     Cr   24  --   8.88040546E+01  2.15302168E+01  1.06709564E+01  1.27245484E+01
  20   20   20     Cr   24  --   8.51346066E+01  2.19875849E+01  4.59771353E-01  1.28569847E+01
  21   21   21     Cr   24  --   8.92236250E+01  2.27255092E+01  6.09750380E+00  1.27250962E+01
  22   22   22     Cr   24  --   8.52922019E+01  2.19214669E+01  4.20040870E-01  1.28570024E+01
  23   23   23     Cr   24  --   9.10272389E+01  2.16815604E+01  3.72960420E+00  1.27251419E+01
  24   24   24     Cr   24  --   9.00807782E+01  2.36922028E+01 -7.33622192E-01  1.28719019E+01
  25   25   25     As   33  --   1.82876774E+02  3.20490981E+01  3.14551418E-02  1.54769734E+01
  26   26   26     As   33  --   1.83506038E+02  3.24327916E+01  7.08631351E-01  1.54705366E+01
  27   27   27     As   33  --   1.90865053E+02  3.26992211E+01  9.34144831E-01  1.54624211E+01
  28   28   28     As   33  --   1.92756567E+02  3.22013976E+01  5.81597219E-01  1.57016518E+01
  29   29   29     As   33  --   1.92341568E+02  3.23242091E+01  1.16253215E+00  1.57021890E+01
  30   30   30     As   33  --   1.91388660E+02  3.25351547E+01  6.51902440E-01  1.54640310E+01
  31   31   31     Br   35  --   2.16144492E+02  4.24225826E+01 -1.27068744E+00  7.64283722E+00
  32   32   32     Br   35  --   2.44127372E+02  3.48993369E+01 -1.43898839E+00  7.89320891E+00
  33   33   33     Br   35  --   2.28400183E+02  3.52708997E+01  2.25211929E-01  7.87624027E+00
  34   34   34     Br   35  --   2.25854685E+02  3.41247437E+01 -2.81940698E+00  7.63622363E+00
  35   35   35     Br   35  --   2.44147933E+02  3.44700253E+01 -1.16051431E+00  7.89313099E+00
  36   36   36     Br   35  --   2.30653052E+02  3.42444553E+01 -4.03210392E+00  7.64525212E+00
  37   37   37     Br   35  --   2.28096239E+02  3.55375303E+01 -8.60412593E-02  7.87629393E+00
  38   38   38     Br   35  --   2.15296137E+02  3.42466075E+01  1.08070220E+00  7.64255275E+00
  39   39   39     Br   35  --   2.29799736E+02  3.63318879E+01 -3.94821366E+00  7.64504051E+00
  40   40   40     Br   35  --   2.25441995E+02  3.42170819E+01  2.40183496E-01  7.63648589E+00
  41   41   41     Br   35  --   2.10544268E+02  3.41569581E+01  1.75327795E-01  7.63517772E+00
  42   42   42     Br   35  --   2.44087973E+02  3.48115889E+01 -4.59496878E-01  7.89262855E+00
  43   43   43     Br   35  --   2.24425485E+02  3.47149436E+01  1.95936052E+00  7.87193237E+00
  44   44   44     Br   35  --   2.30908474E+02  3.42236103E+01 -3.05078745E+00  7.64608958E+00
  45   45   45     Br   35  --   2.44245467E+02  3.45612563E+01 -1.04578848E+00  7.89176542E+00
  46   46   46     Br   35  --   2.27028444E+02  3.40551730E+01 -6.18722542E-01  7.63863765E+00
  47   47   47     Br   35  --   2.26107458E+02  3.45391523E+01  1.20317497E+00  7.87483303E+00
  48   48   48     Br   35  --   2.16624367E+02  3.58689747E+01  1.98337946E-02  7.64024623E+00
  49   49   49     Br   35  --   2.34406984E+02  3.49006186E+01 -2.18913225E+00  7.65516424E+00
  50   50   50     Br   35  --   2.26990186E+02  3.42253829E+01 -9.89086934E+00  7.63839678E+00
  51   51   51     Br   35  --   2.16970511E+02  3.41773539E+01 -1.46117043E-01  7.63968027E+00
  52   52   52     Br   35  --   2.43994287E+02  3.58397893E+01 -3.72187019E+00  7.89193003E+00
  53   53   53     Br   35  --   2.26047711E+02  3.47385608E+01  1.74529997E+00  7.87397861E+00
  54   54   54     Br   35  --   2.27720283E+02  3.41258385E+01 -1.08304762E+00  7.63857101E+00
  55   55   55     Br   35  --   2.43823975E+02  3.46840636E+01  4.35721931E-01  7.89284284E+00
  56   56   56     Br   35  --   2.34712805E+02  3.42487777E+01 -3.16181535E+00  7.65651246E+00
  57   57   57     Br   35  --   2.24445136E+02  3.44816040E+01  1.12520194E+00  7.87099427E+00
  58   58   58     Br   35  --   2.10124056E+02  3.47697840E+01  1.81553768E-02  7.63502139E+00
  59   59   59     Br   35  --   2.26736284E+02  3.44709342E+01 -1.03823631E+01  7.63851193E+00
  60   60   60     Br   35  --   2.30688285E+02  3.88260871E+01 -9.51669466E+00  7.64502836E+00
------------------------------------------------------------------------------------------------
  Sum                            9.35821115E+03  1.54993625E+03  1.61470837E-12  5.04000001E+02
```

critic2 took 13.9 s, reading the grids included, with 16 threads (AMD EPYC).

The error bar is the size of the change in each element's mean. It covers the settings, but neither the functional nor the choice of how to divide space.

| Element | First run (e) | Lighter settings (e) | ± |
| --- | --- | --- | --- |
| Li | +0.905 | +0.904 | 0.000 |
| Cr | +1.209 | +1.215 | 0.006 |
| As | -0.542 | -0.546 | 0.004 |
| Br | -0.737 | -0.738 | 0.002 |

Hirshfeld's rule divides space otherwise. It shares the density at each point among the atoms in proportion to their free, neutral densities, and usually gives smaller charges. Here it was applied to the smooth valence density of the first run.

```
* Integrated atomic properties
# Integrable properties 1 to 4
# Id   cp   ncp   Name  Z   mult     Volume            Pop             Lap          electrons
  1    1    1      Li   3   --   9.36814718E+01  2.91536499E+00  1.67716057E+00  2.88675219E+00
  2    2    2      Li   3   --   9.08049880E+01  2.92064885E+00  1.68037690E+00  2.89039105E+00
  3    3    3      Li   3   --   9.08713779E+01  2.91941018E+00  1.67552326E+00  2.89029842E+00
  4    4    4      Li   3   --   9.34446417E+01  2.91572545E+00  1.67777892E+00  2.88703523E+00
  5    5    5      Li   3   --   9.26300193E+01  2.91796331E+00  1.68656712E+00  2.88845153E+00
  6    6    6      Li   3   --   9.18342207E+01  2.91828404E+00  1.66952555E+00  2.88933654E+00
  7    7    7      Li   3   --   9.10542436E+01  2.91921499E+00  1.67092069E+00  2.88992833E+00
  8    8    8      Li   3   --   9.27394826E+01  2.91782192E+00  1.68371993E+00  2.88849617E+00
  9    9    9      Li   3   --   9.29361274E+01  2.91758984E+00  1.69369653E+00  2.88831744E+00
  10   10   10     Li   3   --   9.11732254E+01  2.91859950E+00  1.67576635E+00  2.88961676E+00
  11   11   11     Li   3   --   9.17739976E+01  2.91775735E+00  1.67963855E+00  2.88913334E+00
  12   12   12     Li   3   --   9.25394039E+01  2.91805345E+00  1.68381038E+00  2.88877168E+00
  13   13   13     Cr   24  --   1.44744365E+02  2.32139382E+01  1.32116701E+00  1.36469131E+01
  14   14   14     Cr   24  --   1.44232209E+02  2.33323119E+01  1.00586464E+00  1.37459548E+01
  15   15   15     Cr   24  --   1.44377551E+02  2.37758946E+01  1.31604907E+00  1.36464535E+01
  16   16   16     Cr   24  --   1.44400415E+02  2.37673217E+01  9.98276395E-01  1.37454194E+01
  17   17   17     Cr   24  --   1.52903527E+02  2.51095131E+01  1.29496060E+00  1.36569911E+01
  18   18   18     Cr   24  --   1.44579476E+02  2.32709607E+01  9.87807410E-01  1.37675535E+01
  19   19   19     Cr   24  --   1.50441136E+02  2.31793749E+01  1.32288825E+00  1.36603047E+01
  20   20   20     Cr   24  --   1.36650138E+02  2.39272809E+01  9.54317501E-01  1.37713168E+01
  21   21   21     Cr   24  --   1.51102044E+02  2.36271599E+01  1.31725054E+00  1.36599787E+01
  22   22   22     Cr   24  --   1.36863311E+02  2.31731430E+01  9.65719142E-01  1.37713573E+01
  23   23   23     Cr   24  --   1.52595318E+02  2.28891985E+01  1.32291454E+00  1.36573471E+01
  24   24   24     Cr   24  --   1.44480955E+02  2.32863879E+01  9.91777554E-01  1.37675358E+01
  25   25   25     As   33  --   1.62846966E+02  3.25877511E+01 -1.17200142E-01  1.50900161E+01
  26   26   26     As   33  --   1.63570716E+02  3.19225430E+01 -1.10093460E-01  1.50885194E+01
  27   27   27     As   33  --   1.69586440E+02  3.18966662E+01 -1.01734035E-01  1.50868761E+01
  28   28   28     As   33  --   1.64822712E+02  3.50214883E+01 -2.06263187E-01  1.51793856E+01
  29   29   29     As   33  --   1.64513079E+02  3.32962070E+01 -1.85479835E-01  1.51792933E+01
  30   30   30     As   33  --   1.70005299E+02  3.20479122E+01 -1.00563761E-01  1.50871869E+01
  31   31   31     Br   35  --   1.83305414E+02  3.44085261E+01 -8.35157605E-01  7.13714525E+00
  32   32   32     Br   35  --   1.83733221E+02  3.84892161E+01 -1.47669433E+00  7.17458912E+00
  33   33   33     Br   35  --   1.71735048E+02  3.41644889E+01 -1.49745925E+00  7.14537949E+00
  34   34   34     Br   35  --   1.89150924E+02  3.42680573E+01 -8.54876459E-01  7.11929123E+00
  35   35   35     Br   35  --   1.83779118E+02  3.38150515E+01 -1.43882064E+00  7.17466166E+00
  36   36   36     Br   35  --   1.92004685E+02  3.43133123E+01 -8.76950283E-01  7.12130214E+00
  37   37   37     Br   35  --   1.71587374E+02  3.44414941E+01 -1.49860753E+00  7.14544515E+00
  38   38   38     Br   35  --   1.82638664E+02  3.49828075E+01 -8.37959895E-01  7.13643874E+00
  39   39   39     Br   35  --   1.91413222E+02  3.42594891E+01 -8.78922618E-01  7.12036280E+00
  40   40   40     Br   35  --   1.88809978E+02  3.58516756E+01 -8.68730539E-01  7.11898434E+00
  41   41   41     Br   35  --   1.79646448E+02  3.48987292E+01 -8.14763202E-01  7.12437868E+00
  42   42   42     Br   35  --   1.83713937E+02  3.37636694E+01 -1.43963312E+00  7.17434427E+00
  43   43   43     Br   35  --   1.69001071E+02  3.39493310E+01 -1.49710103E+00  7.13463838E+00
  44   44   44     Br   35  --   1.92627518E+02  3.43996770E+01 -8.51896137E-01  7.12735381E+00
  45   45   45     Br   35  --   1.83864266E+02  3.38530232E+01 -1.43928732E+00  7.17456426E+00
  46   46   46     Br   35  --   1.89500917E+02  3.44046468E+01 -8.77785890E-01  7.11301686E+00
  47   47   47     Br   35  --   1.69829752E+02  3.65054114E+01 -1.52167443E+00  7.13613687E+00
  48   48   48     Br   35  --   1.83798675E+02  3.38683256E+01 -8.27120049E-01  7.13573549E+00
  49   49   49     Br   35  --   1.94146620E+02  3.54204611E+01 -8.81754223E-01  7.12544803E+00
  50   50   50     Br   35  --   1.89838982E+02  3.37971185E+01 -8.58732597E-01  7.12080709E+00
  51   51   51     Br   35  --   1.84118209E+02  3.60443931E+01 -8.36421629E-01  7.13559272E+00
  52   52   52     Br   35  --   1.83679252E+02  3.77947624E+01 -1.46975306E+00  7.17394032E+00
  53   53   53     Br   35  --   1.69792728E+02  3.37093309E+01 -1.49909735E+00  7.13547270E+00
  54   54   54     Br   35  --   1.90401808E+02  3.42429413E+01 -8.59057991E-01  7.12140134E+00
  55   55   55     Br   35  --   1.83549347E+02  3.58054586E+01 -1.45554970E+00  7.17402310E+00
  56   56   56     Br   35  --   1.94266277E+02  3.46112587E+01 -8.74998785E-01  7.12547248E+00
  57   57   57     Br   35  --   1.69043517E+02  3.48317707E+01 -1.50298411E+00  7.13478567E+00
  58   58   58     Br   35  --   1.79314953E+02  3.65486695E+01 -8.23455439E-01  7.12431964E+00
  59   59   59     Br   35  --   1.89253744E+02  3.53500929E+01 -8.85509022E-01  7.11246630E+00
  60   60   60     Br   35  --   1.92466623E+02  3.38423460E+01 -8.51388755E-01  7.12756999E+00
------------------------------------------------------------------------------------------------
  Sum                            9.35821115E+03  1.56097702E+03 -1.31095246E-10  5.04000000E+02
```

critic2 took 42.7 s, reading the grids included, with 16 threads (AMD EPYC).

| Element | Valence | Mean N | Hirshfeld charge (e) | Bader charge (e) |
| --- | --- | --- | --- | --- |
| Li | 3 | 2.889 | +0.111 | +0.905 |
| Cr | 14 | 13.708 | +0.292 | +1.209 |
| As | 15 | 15.119 | -0.119 | -0.542 |
| Br | 7 | 7.138 | -0.138 | -0.737 |

The nominal charges are oxidation states that were assumed with the composition, and not calculated, so they need not be this structure's. Against them the mean Bader charges are Li +0.90 for +1 (90%), Cr +1.21 for +3 (40%), As -0.54 for -3 (18%) and Br -0.74 for -1 (74%).

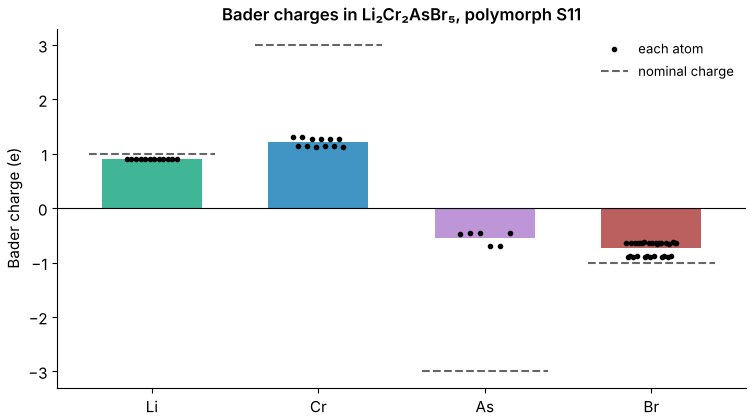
The Bader charge of each atom (dots) and each element's mean (bars), with the assumed nominal charges (dashed).

Neighbours are pairs with no third atom in the sphere that they span, and within 1.2 times either atom's nearest distance, with each distance scaled by the two covalent radii. A contact with under a fifth of the density of the densest one between the same elements is left out, as is one whose line dips twice. Along each pair's straight line the density of all electrons was interpolated, and its least value found. That lies close to the bond critical point of an unbent bond. It is low where closed shells touch, and higher where electrons are shared. Its place divides the distance into two radii.

| Pair | Distance (Å) | In the cell | Least density (e/Å³) | First radius (Å) | Second radius (Å) |
| --- | --- | --- | --- | --- | --- |
| As5–As6 | 2.596 | 1 | 0.420 | 1.30 | 1.30 |
| As3–As4 | 2.598 | 1 | 0.419 | 1.30 | 1.30 |
| As1–As2 | 2.611 | 1 | 0.416 | 1.31 | 1.31 |
| As2–As3 | 2.655 | 1 | 0.385 | 1.33 | 1.33 |
| As1–As6 | 2.672 | 1 | 0.375 | 1.34 | 1.34 |
| Cr8–As6 | 2.519 | 1 | 0.386 | 1.16 | 1.36 |
| Cr10–As3 | 2.523 | 1 | 0.383 | 1.16 | 1.36 |
| Cr12–As2 | 2.545 | 1 | 0.365 | 1.17 | 1.37 |
| Cr6–As1 | 2.546 | 1 | 0.364 | 1.17 | 1.37 |
| Cr8–As5 | 2.567 | 1 | 0.367 | 1.16 | 1.41 |
| Cr10–As4 | 2.568 | 1 | 0.367 | 1.16 | 1.41 |
| Cr2–As5 | 2.604 | 1 | 0.338 | 1.17 | 1.43 |
| Cr4–As4 | 2.606 | 1 | 0.337 | 1.17 | 1.43 |
| Cr8–As1 | 2.630 | 1 | 0.325 | 1.18 | 1.45 |
| Cr10–As2 | 2.633 | 1 | 0.322 | 1.18 | 1.45 |
| Cr2–As6 | 2.655 | 1 | 0.305 | 1.19 | 1.46 |
| Cr4–As3 | 2.656 | 1 | 0.304 | 1.20 | 1.46 |
| Cr2–As4 | 2.661 | 1 | 0.321 | 1.17 | 1.49 |
| Cr4–As5 | 2.663 | 1 | 0.319 | 1.17 | 1.49 |
| Cr6–As6 | 2.663 | 1 | 0.309 | 1.17 | 1.49 |
| Cr12–As3 | 2.672 | 1 | 0.305 | 1.18 | 1.50 |
| Cr12–As1 | 2.687 | 1 | 0.294 | 1.18 | 1.50 |
| Cr6–As2 | 2.692 | 1 | 0.291 | 1.21 | 1.48 |
| Cr3–As5 | 2.900 | 1 | 0.209 | 1.30 | 1.59 |
| Cr1–As4 | 2.911 | 1 | 0.205 | 1.31 | 1.60 |
| Cr7–Br20 | 2.519 | 1 | 0.347 | 1.08 | 1.44 |
| Cr9–Br24 | 2.519 | 1 | 0.347 | 1.08 | 1.44 |
| Cr11–Br30 | 2.521 | 1 | 0.346 | 1.08 | 1.44 |
| Cr5–Br14 | 2.522 | 1 | 0.346 | 1.08 | 1.44 |
| Cr1–Br4 | 2.523 | 1 | 0.349 | 1.08 | 1.44 |
| Cr3–Br10 | 2.524 | 1 | 0.349 | 1.09 | 1.44 |
| Cr5–Br4 | 2.524 | 1 | 0.343 | 1.09 | 1.44 |
| Cr11–Br10 | 2.525 | 1 | 0.342 | 1.09 | 1.44 |
| Cr11–Br19 | 2.526 | 1 | 0.341 | 1.09 | 1.44 |
| Cr5–Br26 | 2.527 | 1 | 0.340 | 1.09 | 1.44 |
| Cr3–Br29 | 2.529 | 1 | 0.344 | 1.09 | 1.44 |
| Cr7–Br30 | 2.529 | 1 | 0.341 | 1.09 | 1.44 |
| Cr9–Br14 | 2.529 | 1 | 0.340 | 1.09 | 1.44 |
| Cr1–Br16 | 2.530 | 1 | 0.344 | 1.09 | 1.44 |
| Cr9–Br6 | 2.531 | 1 | 0.338 | 1.09 | 1.44 |
| Cr7–Br9 | 2.532 | 1 | 0.337 | 1.09 | 1.44 |
| Cr1–Br24 | 2.534 | 1 | 0.343 | 1.09 | 1.44 |
| Cr3–Br20 | 2.534 | 1 | 0.343 | 1.09 | 1.44 |
| Cr7–Br19 | 2.539 | 1 | 0.331 | 1.09 | 1.45 |
| Cr9–Br26 | 2.540 | 1 | 0.330 | 1.09 | 1.45 |
| Cr5–Br16 | 2.541 | 1 | 0.329 | 1.09 | 1.45 |
| Cr11–Br29 | 2.541 | 1 | 0.329 | 1.09 | 1.45 |
| Cr1–Br6 | 2.545 | 1 | 0.333 | 1.09 | 1.45 |
| Cr3–Br9 | 2.546 | 1 | 0.333 | 1.09 | 1.45 |
| Cr12–Br1 | 2.599 | 1 | 0.297 | 1.12 | 1.48 |
| Cr6–Br8 | 2.600 | 1 | 0.297 | 1.12 | 1.48 |
| Cr6–Br18 | 2.605 | 1 | 0.295 | 1.12 | 1.48 |
| Cr12–Br21 | 2.606 | 1 | 0.295 | 1.12 | 1.49 |
| Cr10–Br28 | 2.607 | 1 | 0.296 | 1.12 | 1.49 |
| Cr8–Br11 | 2.611 | 1 | 0.294 | 1.12 | 1.49 |
| Cr8–Br28 | 2.619 | 1 | 0.293 | 1.15 | 1.47 |
| Cr10–Br11 | 2.621 | 1 | 0.292 | 1.15 | 1.47 |
| Cr4–Br11 | 2.625 | 1 | 0.289 | 1.16 | 1.47 |
| Cr2–Br28 | 2.627 | 1 | 0.288 | 1.16 | 1.47 |
| Cr8–Br21 | 2.627 | 1 | 0.280 | 1.13 | 1.50 |
| Cr10–Br18 | 2.627 | 1 | 0.280 | 1.13 | 1.50 |
| Cr2–Br8 | 2.689 | 1 | 0.246 | 1.13 | 1.56 |
| Cr4–Br1 | 2.690 | 1 | 0.246 | 1.13 | 1.56 |
| Cr12–Br8 | 2.709 | 1 | 0.248 | 1.19 | 1.52 |
| Cr6–Br1 | 2.719 | 1 | 0.243 | 1.20 | 1.52 |
| Cr2–Br21 | 2.765 | 1 | 0.220 | 1.19 | 1.58 |
| Cr4–Br18 | 2.767 | 1 | 0.219 | 1.19 | 1.58 |
| Cr11–Br27 | 2.825 | 1 | 0.201 | 1.27 | 1.55 |
| Cr5–Br13 | 2.829 | 1 | 0.199 | 1.27 | 1.56 |
| Cr9–Br23 | 2.849 | 1 | 0.191 | 1.28 | 1.57 |
| Cr7–Br17 | 2.859 | 1 | 0.188 | 1.29 | 1.57 |
| Cr1–Br3 | 3.062 | 1 | 0.127 | 1.35 | 1.71 |
| Cr3–Br7 | 3.066 | 1 | 0.126 | 1.35 | 1.72 |
| Li9–Br2 | 2.545 | 1 | 0.102 | 0.84 | 1.71 |
| Li8–Br5 | 2.549 | 1 | 0.101 | 0.84 | 1.71 |
| Li1–Br12 | 2.556 | 1 | 0.099 | 0.84 | 1.71 |
| Li4–Br25 | 2.558 | 1 | 0.099 | 0.84 | 1.71 |
| Li10–Br25 | 2.564 | 1 | 0.097 | 0.85 | 1.72 |
| Li7–Br12 | 2.568 | 1 | 0.096 | 0.85 | 1.72 |
| Li3–Br2 | 2.571 | 1 | 0.095 | 0.85 | 1.72 |
| Li5–Br22 | 2.572 | 1 | 0.096 | 0.82 | 1.75 |
| Li12–Br15 | 2.573 | 1 | 0.096 | 0.82 | 1.75 |
| Li2–Br5 | 2.574 | 1 | 0.094 | 0.85 | 1.72 |
| Li12–Br25 | 2.579 | 1 | 0.094 | 0.83 | 1.75 |
| Li9–Br22 | 2.581 | 1 | 0.093 | 0.83 | 1.76 |
| Li6–Br15 | 2.582 | 1 | 0.093 | 0.83 | 1.76 |
| Li5–Br12 | 2.583 | 1 | 0.093 | 0.83 | 1.76 |
| Li11–Br22 | 2.583 | 1 | 0.093 | 0.83 | 1.76 |
| Li1–Br2 | 2.587 | 1 | 0.092 | 0.83 | 1.76 |
| Li8–Br15 | 2.590 | 1 | 0.092 | 0.83 | 1.76 |
| Li4–Br5 | 2.595 | 1 | 0.091 | 0.83 | 1.76 |
| Li10–Br15 | 2.598 | 1 | 0.090 | 0.83 | 1.77 |
| Li11–Br2 | 2.599 | 1 | 0.089 | 0.83 | 1.77 |
| Li7–Br22 | 2.603 | 1 | 0.088 | 0.83 | 1.77 |
| Li6–Br5 | 2.605 | 1 | 0.088 | 0.83 | 1.77 |
| Li12–Br7 | 2.608 | 1 | 0.088 | 0.83 | 1.77 |
| Li5–Br3 | 2.610 | 1 | 0.087 | 0.84 | 1.77 |
| Li2–Br25 | 2.616 | 1 | 0.086 | 0.84 | 1.78 |
| Li3–Br12 | 2.620 | 1 | 0.085 | 0.84 | 1.78 |
| Li8–Br27 | 2.624 | 1 | 0.084 | 0.84 | 1.78 |
| Li11–Br3 | 2.625 | 1 | 0.084 | 0.84 | 1.78 |
| Li6–Br7 | 2.626 | 1 | 0.084 | 0.84 | 1.79 |
| Li1–Br23 | 2.627 | 1 | 0.084 | 0.84 | 1.79 |
| Li4–Br17 | 2.627 | 1 | 0.084 | 0.84 | 1.79 |
| Li9–Br13 | 2.630 | 1 | 0.083 | 0.84 | 1.79 |
| Li4–Br7 | 2.634 | 1 | 0.083 | 0.84 | 1.79 |
| Li7–Br23 | 2.636 | 1 | 0.081 | 0.84 | 1.79 |
| Li2–Br27 | 2.638 | 1 | 0.081 | 0.84 | 1.79 |
| Li10–Br17 | 2.640 | 1 | 0.081 | 0.84 | 1.80 |
| Li1–Br3 | 2.642 | 1 | 0.081 | 0.85 | 1.80 |
| Li3–Br13 | 2.642 | 1 | 0.080 | 0.85 | 1.80 |
| Li2–Br7 | 2.657 | 1 | 0.078 | 0.85 | 1.81 |
| Li3–Br3 | 2.657 | 1 | 0.078 | 0.85 | 1.81 |
| Li8–Br17 | 2.662 | 1 | 0.078 | 0.85 | 1.81 |
| Li7–Br13 | 2.674 | 1 | 0.075 | 0.86 | 1.82 |
| Li10–Br22 | 2.674 | 1 | 0.079 | 0.86 | 1.82 |
| Li9–Br23 | 2.676 | 1 | 0.075 | 0.86 | 1.82 |
| Li5–Br13 | 2.677 | 1 | 0.075 | 0.86 | 1.82 |
| Li6–Br17 | 2.682 | 1 | 0.073 | 0.86 | 1.82 |
| Li10–Br27 | 2.682 | 1 | 0.073 | 0.86 | 1.82 |
| Li3–Br5 | 2.683 | 1 | 0.077 | 0.86 | 1.82 |
| Li12–Br27 | 2.685 | 1 | 0.073 | 0.86 | 1.83 |
| Li11–Br25 | 2.686 | 1 | 0.077 | 0.86 | 1.83 |
| Li7–Br15 | 2.687 | 1 | 0.077 | 0.86 | 1.83 |
| Li11–Br23 | 2.687 | 1 | 0.073 | 0.86 | 1.83 |
| Li6–Br12 | 2.689 | 1 | 0.076 | 0.86 | 1.83 |
| Li2–Br2 | 2.695 | 1 | 0.076 | 0.86 | 1.83 |
| Li12–Br29 | 2.828 | 1 | 0.053 | 0.90 | 1.92 |
| Li8–Br13 | 2.830 | 1 | 0.052 | 0.91 | 1.92 |
| Li5–Br16 | 2.838 | 1 | 0.052 | 0.91 | 1.93 |
| Li1–Br7 | 2.841 | 1 | 0.052 | 0.91 | 1.93 |
| Li4–Br3 | 2.847 | 1 | 0.051 | 0.91 | 1.94 |
| Li5–Br17 | 2.848 | 1 | 0.050 | 0.91 | 1.94 |
| Li9–Br27 | 2.848 | 1 | 0.050 | 0.91 | 1.94 |
| Li12–Br23 | 2.849 | 1 | 0.050 | 0.91 | 1.94 |
| Li9–Br26 | 2.861 | 1 | 0.050 | 0.92 | 1.95 |
| Li8–Br19 | 2.880 | 1 | 0.048 | 0.92 | 1.96 |
| Li2–Br10 | 2.925 | 1 | 0.044 | 0.94 | 1.99 |
| Li4–Br9 | 2.929 | 1 | 0.043 | 0.94 | 1.99 |
| Li3–Br4 | 2.940 | 1 | 0.042 | 0.94 | 2.00 |
| Li1–Br6 | 2.945 | 1 | 0.042 | 0.94 | 2.00 |
| Li6–Br20 | 2.973 | 1 | 0.040 | 0.95 | 2.02 |
| Li7–Br14 | 2.982 | 1 | 0.039 | 0.95 | 2.03 |
| Li11–Br24 | 2.983 | 1 | 0.039 | 0.95 | 2.03 |
| Li10–Br30 | 3.002 | 1 | 0.038 | 0.96 | 2.04 |

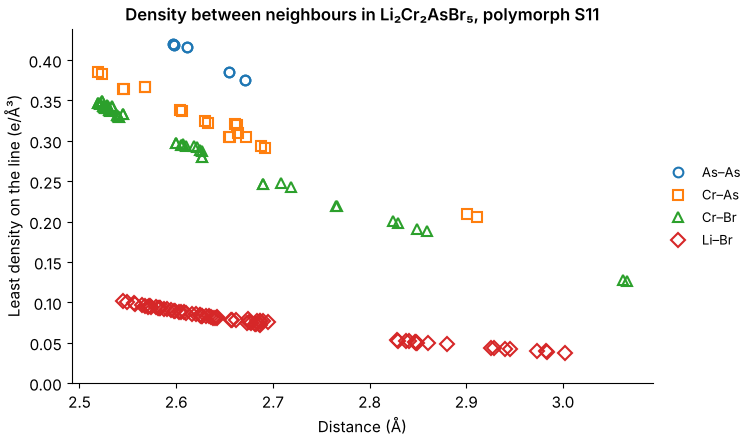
The least electron density on the straight line between each pair of neighbours, against their distance.

This is the density in e/Å³ along the densest contact of each pair of elements, against the share of the way from the first atom to the second.

| Share | As–As, 2.60 Å | Cr–As, 2.52 Å | Cr–Br, 2.52 Å | Li–Br, 2.54 Å |
| --- | --- | --- | --- | --- |
| 0.15 | 19.8 | 13.6 | 12.3 | 1.69 |
| 0.20 | 5.03 | 6.9 | 6.16 | 0.524 |
| 0.25 | 1.68 | 2.98 | 2.57 | 0.191 |
| 0.30 | 0.867 | 1.31 | 1.08 | 0.108 |
| 0.35 | 0.61 | 0.664 | 0.528 | 0.106 |
| 0.40 | 0.498 | 0.441 | 0.365 | 0.138 |
| 0.45 | 0.437 | 0.387 | 0.357 | 0.196 |
| 0.50 | 0.42 | 0.404 | 0.422 | 0.286 |
| 0.55 | 0.441 | 0.466 | 0.542 | 0.421 |
| 0.60 | 0.507 | 0.573 | 0.73 | 0.623 |
| 0.65 | 0.622 | 0.729 | 0.998 | 0.909 |
| 0.70 | 0.882 | 1.05 | 1.37 | 1.31 |
| 0.75 | 1.69 | 2 | 2.09 | 2.04 |
| 0.80 | 5.03 | 5.9 | 4.91 | 4.74 |
| 0.85 | 19.8 | 22.4 | 20.1 | 19.3 |

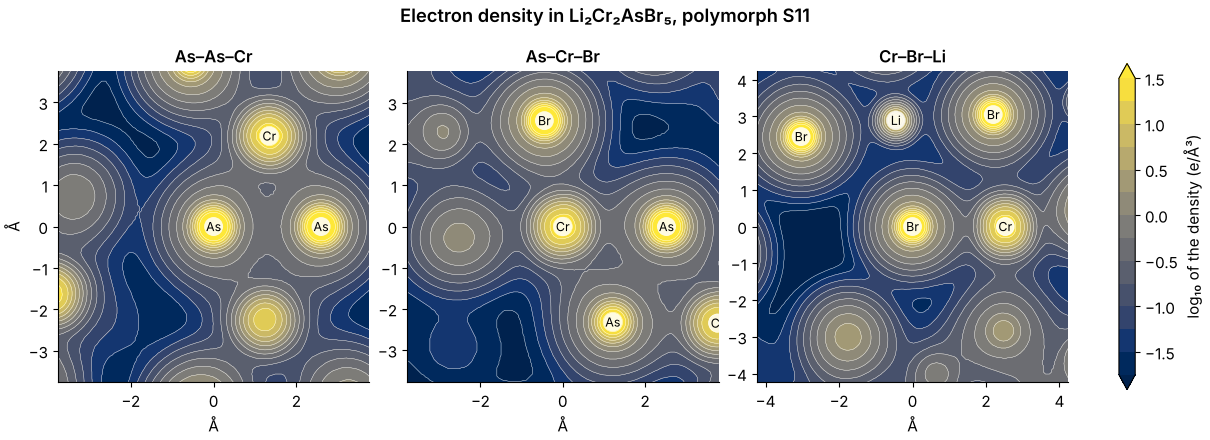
The density of all electrons in planes through As–As–Cr, As–Cr–Br and Cr–Br–Li, with contours a quarter of a decade apart. Atoms within 0.35 Å of a plane are labelled.

The electron localisation function, ELF, is near 1 where electrons pair, 0.5 in a uniform gas, and near 0 between closed shells. It was found from the smooth valence orbitals, as the mean of the two spins', on a grid of 50×64×108 points, so it is only qualitative near a nucleus, and means nothing inside the cores. These are its values along the same lines.

| Share | As–As | Cr–As | Cr–Br | Li–Br |
| --- | --- | --- | --- | --- |
| 0.25 | 0.49 | 0.63 | 0.55 | 0.09 |
| 0.30 | 0.57 | 0.38 | 0.31 | 0.00 |
| 0.35 | 0.58 | 0.18 | 0.11 | 0.09 |
| 0.40 | 0.58 | 0.16 | 0.09 | 0.32 |
| 0.45 | 0.60 | 0.30 | 0.30 | 0.68 |
| 0.50 | 0.62 | 0.52 | 0.60 | 0.82 |
| 0.55 | 0.61 | 0.66 | 0.80 | 0.85 |
| 0.60 | 0.60 | 0.71 | 0.87 | 0.88 |
| 0.65 | 0.61 | 0.74 | 0.88 | 0.89 |
| 0.70 | 0.60 | 0.72 | 0.87 | 0.88 |
| 0.75 | 0.53 | 0.64 | 0.84 | 0.86 |

| Pair | Mean ELF where the density is least |
| --- | --- |
| As–As | 0.61 |
| Cr–As | 0.33 |
| Cr–Br | 0.17 |
| Li–Br | 0.02 |

Its maxima above 0.6 that lie over 0.45 Å from every nucleus mark bonding pairs, lone pairs, or the closed outer shell of an anion or a cation. One this close to a heavy atom can lie inside its core. In a void with almost no density the function is unreliable. Those over 0.5 Å beyond the nearest atom's covalent radius aren't listed. This is the highest beside each site.

| Nearest site | ELF | Fractional position | Distance (Å) | Next nearest | Its distance (Å) |
| --- | --- | --- | --- | --- | --- |
| Br8 | 0.91 | 0.340 0.312 0.861 | 0.85 | Br20 | 2.89 |
| Br21 | 0.91 | 0.040 0.328 0.130 | 0.80 | Br16 | 2.90 |
| Br28 | 0.91 | 0.000 0.656 0.861 | 0.83 | Br10 | 2.96 |
| Br1 | 0.91 | 0.360 0.984 0.130 | 0.79 | Br24 | 2.91 |
| Br10 | 0.91 | 0.240 0.625 0.778 | 0.84 | Br28 | 2.78 |
| Br18 | 0.91 | 0.680 0.953 0.861 | 0.88 | Br29 | 2.89 |
| Br29 | 0.91 | 0.660 0.844 0.778 | 0.80 | Br18 | 2.82 |
| Br20 | 0.91 | 0.580 0.281 0.778 | 0.84 | Br8 | 2.86 |
| Br24 | 0.91 | 0.120 0.000 0.213 | 0.84 | Br1 | 2.86 |
| Br4 | 0.91 | 0.460 0.656 0.213 | 0.84 | Br11 | 2.76 |
| Br16 | 0.91 | 0.060 0.438 0.213 | 0.79 | Br21 | 2.78 |
| Br11 | 0.91 | 0.700 0.625 0.130 | 0.76 | Br4 | 2.96 |
| Br9 | 0.91 | 0.000 0.500 0.787 | 0.87 | Br28 | 2.81 |
| Br6 | 0.91 | 0.700 0.781 0.213 | 0.85 | Br11 | 2.88 |
| Br26 | 0.91 | 0.380 0.109 0.213 | 0.81 | Br1 | 2.86 |
| Br14 | 0.91 | 0.800 0.328 0.222 | 0.81 | Br21 | 2.95 |
| Br30 | 0.91 | 0.920 0.953 0.787 | 0.85 | Br18 | 2.85 |
| Br19 | 0.91 | 0.320 0.172 0.787 | 0.84 | Br8 | 2.79 |
| Br27 | 0.89 | 0.340 0.062 0.574 | 0.82 | Li8 | 1.82 |
| Br23 | 0.89 | 0.700 0.047 0.417 | 0.84 | Li7 | 1.79 |
| Br13 | 0.89 | 0.360 0.219 0.417 | 0.85 | Li9 | 1.79 |
| Br3 | 0.89 | 0.040 0.547 0.417 | 0.87 | Li5 | 1.74 |
| Br17 | 0.89 | 0.000 0.234 0.583 | 0.83 | Li10 | 1.82 |
| Br7 | 0.89 | 0.780 0.609 0.583 | 0.89 | Li4 | 1.76 |
| Br15 | 0.89 | 0.660 0.141 0.630 | 0.82 | Li6 | 2.62 |
| Br25 | 0.89 | 0.000 0.797 0.630 | 0.84 | Li2 | 2.70 |
| Br5 | 0.89 | 0.320 0.469 0.630 | 0.82 | Li2 | 2.68 |
| Br22 | 0.89 | 0.000 0.156 0.370 | 0.83 | Li7 | 2.38 |
| Br2 | 0.89 | 0.400 0.781 0.370 | 0.82 | Li3 | 2.41 |
| Br12 | 0.89 | 0.680 0.484 0.370 | 0.81 | Li3 | 2.50 |
| As2 | 0.83 | 0.900 0.031 0.102 | 0.95 | Cr12 | 2.58 |
| As1 | 0.83 | 0.800 0.250 0.898 | 0.88 | Cr6 | 2.47 |
| As3 | 0.83 | 0.120 0.906 0.907 | 0.91 | Cr10 | 2.47 |
| As6 | 0.83 | 0.580 0.359 0.093 | 0.92 | Cr8 | 2.63 |
| As4 | 0.82 | 0.220 0.594 0.046 | 1.13 | Cr2 | 1.58 |
| As5 | 0.82 | 0.500 0.672 0.954 | 1.05 | Cr4 | 1.63 |
| Cr5 | 0.78 | 0.460 0.391 0.250 | 0.49 | Br4 | 2.21 |
| Cr7 | 0.78 | 0.000 0.266 0.750 | 0.48 | Br19 | 2.21 |
| Cr11 | 0.78 | 0.240 0.891 0.750 | 0.52 | Br30 | 2.18 |
| Cr3 | 0.78 | 0.660 0.594 0.769 | 0.48 | Br9 | 2.24 |
| Cr1 | 0.78 | 0.040 0.750 0.231 | 0.51 | Br6 | 2.18 |
| Cr9 | 0.78 | 0.700 0.078 0.250 | 0.53 | Br26 | 2.16 |
| Cr6 | 0.77 | 0.620 0.156 0.000 | 0.48 | As1 | 2.25 |
| Cr12 | 0.77 | 0.160 0.156 0.019 | 0.49 | Br21 | 2.31 |
| Cr2 | 0.77 | 0.320 0.469 0.972 | 0.51 | As5 | 2.33 |
| Cr10 | 0.77 | 0.940 0.828 0.009 | 0.52 | As3 | 2.15 |
| Cr8 | 0.77 | 0.780 0.453 0.981 | 0.49 | As1 | 2.23 |
| Cr4 | 0.77 | 0.500 0.766 0.991 | 0.53 | As5 | 2.35 |

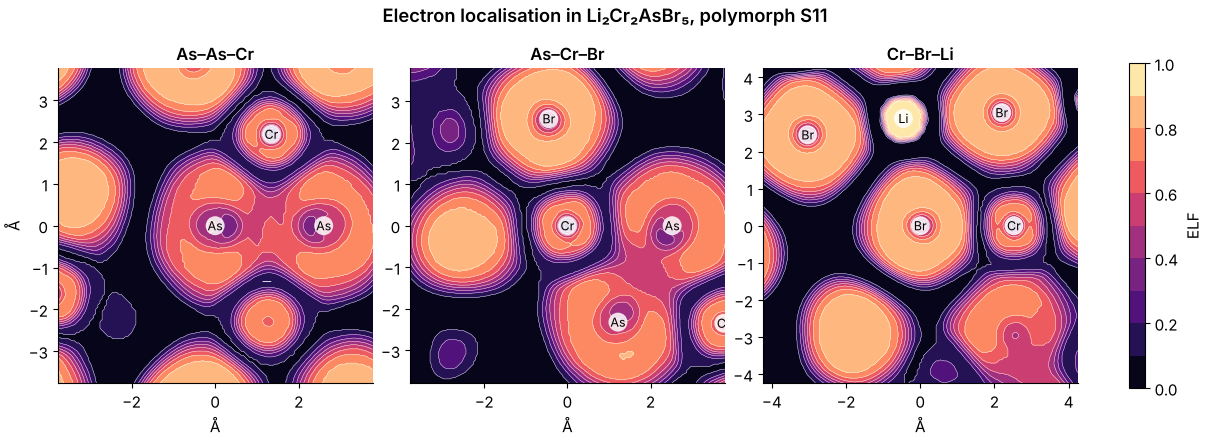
The electron localisation function of the valence electrons in planes through As–As–Cr, As–Cr–Br and Cr–Br–Li. Atoms within 0.35 Å of a plane are labelled, and values inside their cores mean nothing. Any specks or ragged edges where the density is low are numerical noise.

VASP averages an electron's electrostatic energy in the smooth density over a small sphere round each nucleus. Between atoms of one element, a lower energy tends to bind the core electrons more tightly. It isn't a core level, which also feels exchange and correlation, and the true shape of the atom's own shells inside its sphere. So calculated core levels can split by more or less. These are VASP's values in eV, with the atoms in order of atomic number.

```
 average (electrostatic) potential at core
       1 -43.4984       2 -43.4101       3 -43.4054       4 -43.4991       5 -43.5076
       6 -43.4137       7 -43.4192       8 -43.5166       9 -43.5229      10 -43.4156
      11 -43.4181      12 -43.5038      13-100.7190      14-100.3282      15-100.7387
      16-100.3293      17-100.2032      18-100.0522      19-100.2225      20-100.2349
      21-100.2094      22-100.2210      23-100.2007      24-100.0527      25 -39.1270
      26 -39.1257      27 -39.1016      28 -38.6090      29 -38.6152      30 -39.1032
      31 -68.2849      32 -67.4552      33 -67.7047      34 -68.1593      35 -67.4485
      36 -68.1952      37 -67.7102      38 -68.2933      39 -68.2050      40 -68.1672
      41 -68.3710      42 -67.4447      43 -67.8088      44 -68.0999      45 -67.4555
      46 -68.2631      47 -67.7865      48 -68.2871      49 -68.2127      50 -68.1417
      51 -68.2863      52 -67.4693      53 -67.7897      54 -68.1336      55 -67.4552
      56 -68.2179      57 -67.7998      58 -68.3726      59 -68.2719      60 -68.0927
```

| Site | Energy at the core (eV) | Below the element's mean (eV) | Madelung potential of the Bader charges (V) | Of the nominal charges (V) |
| --- | --- | --- | --- | --- |
| Li1 | -43.498 | +0.04 | -8.48 | -4.84 |
| Li2 | -43.410 | -0.05 | -8.48 | -4.88 |
| Li3 | -43.405 | -0.06 | -8.47 | -4.85 |
| Li4 | -43.499 | +0.04 | -8.48 | -4.86 |
| Li5 | -43.508 | +0.05 | -8.50 | -4.75 |
| Li6 | -43.414 | -0.05 | -8.46 | -4.93 |
| Li7 | -43.419 | -0.04 | -8.40 | -4.54 |
| Li8 | -43.517 | +0.06 | -8.48 | -4.51 |
| Li9 | -43.523 | +0.06 | -8.47 | -4.49 |
| Li10 | -43.416 | -0.05 | -8.40 | -4.58 |
| Li11 | -43.418 | -0.04 | -8.44 | -4.86 |
| Li12 | -43.504 | +0.04 | -8.51 | -4.77 |
| Cr1 | -100.719 | +0.43 | -10.18 | -21.90 |
| Cr2 | -100.328 | +0.04 | -8.25 | -31.84 |
| Cr3 | -100.739 | +0.45 | -10.18 | -21.97 |
| Cr4 | -100.329 | +0.04 | -8.25 | -31.85 |
| Cr5 | -100.203 | -0.09 | -9.71 | -19.40 |
| Cr6 | -100.052 | -0.24 | -7.95 | -33.33 |
| Cr7 | -100.222 | -0.07 | -9.73 | -20.45 |
| Cr8 | -100.235 | -0.06 | -8.36 | -33.21 |
| Cr9 | -100.209 | -0.08 | -9.72 | -20.28 |
| Cr10 | -100.221 | -0.07 | -8.35 | -33.20 |
| Cr11 | -100.201 | -0.09 | -9.72 | -19.46 |
| Cr12 | -100.053 | -0.24 | -7.96 | -33.33 |
| As1 | -39.127 | +0.18 | +6.22 | +11.57 |
| As2 | -39.126 | +0.18 | +6.12 | +11.36 |
| As3 | -39.102 | +0.15 | +5.92 | +12.32 |
| As4 | -38.609 | -0.34 | +8.08 | +16.51 |
| As5 | -38.615 | -0.33 | +8.10 | +16.56 |
| As6 | -39.103 | +0.16 | +5.95 | +12.47 |
| Br1 | -68.285 | +0.31 | +5.92 | +7.50 |
| Br2 | -67.455 | -0.52 | +7.79 | +12.66 |
| Br3 | -67.705 | -0.27 | +8.62 | +15.23 |
| Br4 | -68.159 | +0.18 | +5.42 | +12.07 |
| Br5 | -67.448 | -0.53 | +7.77 | +12.60 |
| Br6 | -68.195 | +0.22 | +5.52 | +11.25 |
| Br7 | -67.710 | -0.27 | +8.62 | +15.20 |
| Br8 | -68.293 | +0.31 | +5.93 | +7.54 |
| Br9 | -68.205 | +0.23 | +5.53 | +11.21 |
| Br10 | -68.167 | +0.19 | +5.43 | +12.03 |
| Br11 | -68.371 | +0.39 | +5.96 | +8.15 |
| Br12 | -67.445 | -0.53 | +7.77 | +12.67 |
| Br13 | -67.809 | -0.17 | +8.77 | +16.13 |
| Br14 | -68.100 | +0.12 | +5.48 | +11.87 |
| Br15 | -67.456 | -0.52 | +7.76 | +12.76 |
| Br16 | -68.263 | +0.28 | +5.42 | +11.74 |
| Br17 | -67.787 | -0.19 | +8.76 | +15.88 |
| Br18 | -68.287 | +0.31 | +5.90 | +7.54 |
| Br19 | -68.213 | +0.23 | +5.67 | +11.89 |
| Br20 | -68.142 | +0.16 | +5.49 | +11.43 |
| Br21 | -68.286 | +0.31 | +5.89 | +7.53 |
| Br22 | -67.469 | -0.51 | +7.79 | +12.82 |
| Br23 | -67.790 | -0.19 | +8.76 | +15.94 |
| Br24 | -68.134 | +0.15 | +5.49 | +11.45 |
| Br25 | -67.455 | -0.52 | +7.79 | +12.67 |
| Br26 | -68.218 | +0.24 | +5.68 | +11.97 |
| Br27 | -67.800 | -0.18 | +8.74 | +16.08 |
| Br28 | -68.373 | +0.39 | +5.97 | +8.14 |
| Br29 | -68.272 | +0.29 | +5.44 | +11.70 |
| Br30 | -68.093 | +0.11 | +5.47 | +11.79 |

The Madelung potentials are Ewald sums over point charges at the other nuclei. A higher one binds electrons more tightly, but it leaves out the atom's own charge and the shapes of its neighbours, so it need not follow small shifts. Their energy, E = ½ Σ qV, is -3.32 eV per atom with the Bader charges and -13.48 with the nominal ones.

## Optical properties of Li2Cr2AsBr5 in polymorph S11

It is one ordered structure, in space group P1.

#### Set-up

The cell has 60 atoms, and these vectors in Å, which fix the axes x, y and z and all fractional coordinates: a₁ = (8.3484, 0.0000, 0.0000); a₂ = (3.3982, 9.8057, 0.0000); a₃ = (3.3988, 3.9469, 16.9401). The ground state is that of r²SCAN+rVV10 in VASP, at 600 eV on a 4×4×2 mesh, with 504 valence electrons. A Hubbard U − J of 2.1 eV on the d shell of Cr is added, as calculated in VASP for this composition, chosen within the range tried to match HSE06's moment, and the structure is kept as it was relaxed, without a U and with the relaxation's own spins. That relaxation ended with no gap. The spins are in the lowest collinear order that was found for a cell of 60 atoms, with all parallel.

```
       N       E                     dE             d eps       ncg     rms          rms(c)
DAV:   1     0.121690061011E+05    0.12169E+05   -0.18577E+05 44055   0.393E+03
DAV:   2     0.288028664065E+04   -0.92887E+04   -0.84540E+04 36795   0.174E+03
DAV:   3    -0.134687754051E+03   -0.30150E+04   -0.28253E+04 47250   0.709E+02
DAV:   4    -0.811010308207E+03   -0.67632E+03   -0.63723E+03 51540   0.386E+02
DAV:   5    -0.909979702365E+03   -0.98969E+02   -0.93576E+02 47235   0.205E+02
DAV:   6    -0.927460867703E+03   -0.17481E+02   -0.16535E+02 51360   0.579E+01    0.775E+01
DAV:   7    -0.758702998675E+03    0.16876E+03   -0.27342E+02 45645   0.129E+02    0.372E+01
DAV:   8    -0.774213120477E+03   -0.15510E+02   -0.62956E+01 47445   0.349E+01    0.277E+01
DAV:   9    -0.778318343826E+03   -0.41052E+01   -0.11972E+01 45000   0.223E+01    0.159E+01
DAV:  10    -0.778531376269E+03   -0.21303E+00   -0.58908E+00 45390   0.147E+01    0.871E+00
DAV:  11    -0.778795146360E+03   -0.26377E+00   -0.18068E+00 47865   0.707E+00    0.557E+00
DAV:  12    -0.778896460661E+03   -0.10131E+00   -0.39251E-01 50115   0.423E+00    0.173E+00
DAV:  13    -0.778903092238E+03   -0.66316E-02   -0.28542E-01 49395   0.224E+00    0.108E+00
DAV:  14    -0.778870980979E+03    0.32111E-01   -0.62686E-02 48975   0.134E+00    0.721E-01
DAV:  15    -0.778850582124E+03    0.20399E-01   -0.52624E-02 48705   0.131E+00    0.513E-01
DAV:  16    -0.778840497632E+03    0.10084E-01   -0.27219E-02 48135   0.129E+00    0.332E-01
DAV:  17    -0.778837204034E+03    0.32936E-02   -0.28166E-02 49290   0.115E+00    0.227E-01
DAV:  18    -0.778838995069E+03   -0.17910E-02   -0.20935E-02 48900   0.516E-01    0.166E-01
DAV:  19    -0.778839469497E+03   -0.47443E-03   -0.21019E-03 46320   0.273E-01    0.981E-02
DAV:  20    -0.778839683910E+03   -0.21441E-03   -0.38317E-04 41400   0.176E-01    0.558E-02
DAV:  21    -0.778839714556E+03   -0.30647E-04   -0.20751E-04 35850   0.910E-02    0.308E-02
DAV:  22    -0.778839731423E+03   -0.16866E-04   -0.87278E-05 27240   0.638E-02
   1 F= -.77883973E+03 E0= -.77881139E+03  d E =-.566740E-01  mag=    45.9969
```

Its density was then held while many empty bands were found on other meshes. ε₂ is the sum of the squared dipoles of all the vertical transitions at each energy, broadened by Gaussians of 0.2 eV, and ε₁ follows from it by the Kramers–Kronig relation. This treats electrons and holes as independent, so it has no excitons, no local fields and no transitions that need a phonon. These are the optical run's main settings.

```
ENCUT = 600
NBANDS = 656
ISMEAR = 0
SIGMA = 0.2
ISPIN = 2
LDAU = True
LDAUL = -1 2 -1 -1
LDAUU = 0.0 2.1 0.0 0.0
METAGGA = R2SCAN
LUSE_VDW = True
BPARAM = 11.95
CPARAM = 0.0093
ICHARG = 11
LOPTICS = True
OMEGAMAX = 120
NEDOS = 12001
CSHIFT = 0.01
```

#### Convergence

Bands cross the Fermi level, so there is no gap, and the free electrons screen light with a plasma energy ωp, which their velocities at the Fermi level set. A run is complete up to its top band's lowest level, measured from the Fermi level, and VASP rounds the number of bands up to suit its processors.

On the 2×2×2 mesh VASP gives this tensor of ωp², in eV²:

```
 plasma frequency squared (from intraband transitions)
       0.000       0.000      -0.000
       0.000       0.000      -0.000
      -0.000      -0.000       0.000
```

On the 3×2×2 mesh VASP gives this tensor of ωp², in eV²:

```
 plasma frequency squared (from intraband transitions)
       0.015      -0.004      -0.002
      -0.004       0.008       0.007
      -0.002       0.007       0.020
```

On the 3×3×2 mesh VASP gives this tensor of ωp², in eV²:

```
 plasma frequency squared (from intraband transitions)
       0.020      -0.001      -0.003
      -0.001       0.020       0.003
      -0.003       0.003       0.018
```

| Mesh | Distinct points | Bands | Complete to (eV) | ωp² along x (eV²) | Along y | Along z |
| --- | --- | --- | --- | --- | --- | --- |
| 2×2×2 | 8 | 660 | 22.2 | 0.00 | 0.00 | 0.00 |
| 3×2×2 | 8 | 660 | 22.15 | 0.01 | 0.01 | 0.02 |
| 3×3×2 | 10 | 660 | 22.19 | 0.02 | 0.02 | 0.02 |

A metal's sums are rough, so the meshes are averaged. Symmetry cancels the velocity at every point of the 2×2×2 mesh, so its ωp² is left out of the mean, and it takes the others'. The free electrons add −ωp² / (ω (ω + iγ)) to the tensor, with an assumed damping γ of 0.1 eV. VASP's mean ωp² is 0.017 eV², whose root is 0.13 eV.

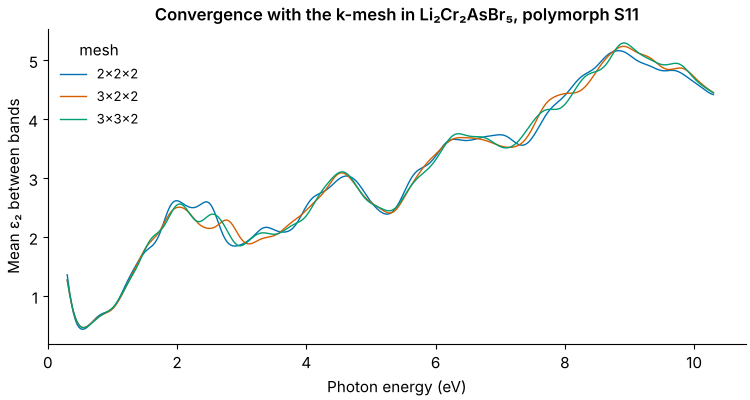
The mean ε₂ of transitions between bands on each k-mesh, as calculated, with no shift and no further smoothing.

#### The spectrum

 These are rows of VASP's imaginary part, every 0.1 eV and then every 0.5, on the 3×3×2 mesh, which has only the transitions between bands.

```
  frequency dependent IMAGINARY DIELECTRIC FUNCTION (independent particle, no local field effects) density-density
     E(ev)      X         Y         Z
    0.100000    1.083815    2.126598    1.416500
    0.200000    1.362271    2.457836    1.725550
    0.300000    1.025338    1.558060    1.265678
    0.400000    0.622742    0.728805    0.836527
    0.500000    0.377802    0.364101    0.729190
    0.600000    0.277423    0.301912    0.858998
    0.700000    0.262163    0.400809    1.027218
    0.800000    0.282618    0.603530    1.080768
    0.900000    0.328218    0.812774    1.031772
    1.000000    0.431629    0.939946    1.035508
    1.100000    0.631023    1.031433    1.185713
    1.200000    0.923515    1.172872    1.345033
    1.300000    1.315436    1.352208    1.345283
    1.400000    1.885550    1.509138    1.234315
    1.500000    2.575092    1.644432    1.133147
    1.600000    3.066982    1.784565    1.075595
    1.700000    3.246489    1.918571    1.059301
    1.800000    3.430438    2.085951    1.068506
    1.900000    3.790695    2.328220    1.068003
    2.000000    4.082438    2.524929    1.040465
    2.100000    4.066728    2.526479    1.012853
    2.200000    3.749012    2.396826    1.038433
    2.300000    3.299478    2.399194    1.128827
    2.400000    2.893860    2.735462    1.240917
    2.500000    2.543509    3.241961    1.340047
    2.600000    2.183834    3.532900    1.413847
    2.700000    1.862671    3.445049    1.454566
    2.800000    1.640149    3.077970    1.465398
    2.900000    1.508584    2.694802    1.484746
    3.000000    1.465695    2.556414    1.554855
    3.100000    1.491611    2.652300    1.653092
    3.200000    1.537275    2.829575    1.704195
    3.300000    1.572028    2.991495    1.653693
    3.400000    1.601877    3.044643    1.555537
    3.500000    1.648486    2.957945    1.545841
    3.600000    1.712424    2.838133    1.681204
    3.700000    1.774121    2.798471    1.867521
    3.800000    1.814995    2.859671    1.966372
    3.900000    1.835602    2.979506    1.988202
    4.000000    1.867509    3.120451    2.107921
    4.100000    1.931145    3.267782    2.407588
    4.200000    1.993697    3.398168    2.768816
    4.300000    2.029664    3.503354    3.086017
    4.400000    2.085568    3.583417    3.338618
    4.500000    2.216510    3.601023    3.463975
    4.600000    2.389702    3.519976    3.383955
    4.700000    2.513053    3.336432    3.133640
    4.800000    2.543356    3.070438    2.866359
    4.900000    2.531885    2.782848    2.703043
    5.000000    2.552443    2.547615    2.629569
    5.100000    2.602287    2.382275    2.573679
    5.200000    2.627193    2.271894    2.508653
    5.300000    2.642882    2.247913    2.462386
    5.400000    2.729436    2.364332    2.466038
    5.500000    2.891804    2.601056    2.521744
    5.600000    3.052473    2.847378    2.626141
    5.700000    3.171952    2.989225    2.776736
    5.800000    3.258822    3.024741    2.956127
    5.900000    3.320286    3.067538    3.148640
    6.000000    3.390940    3.204554    3.342371
    6.100000    3.519125    3.424004    3.511531
    6.200000    3.676604    3.647804    3.628907
    6.300000    3.770048    3.788426    3.676563
    6.400000    3.772783    3.828485    3.648925
    6.500000    3.771614    3.816875    3.573829
    6.600000    3.830774    3.788248    3.504826
    6.700000    3.891095    3.748843    3.470331
    6.800000    3.861909    3.710676    3.439882
    6.900000    3.747570    3.684697    3.378231
    7.000000    3.642722    3.659425    3.313465
    7.100000    3.623681    3.629390    3.296294
    7.200000    3.690350    3.635908    3.338497
    7.300000    3.821075    3.729180    3.417841
    7.400000    4.016468    3.894822    3.491666
    7.500000    4.271144    4.057940    3.531564
    7.600000    4.526419    4.144908    3.577817
    7.700000    4.655553    4.130048    3.688931
    7.800000    4.595853    4.065164    3.848126
    7.900000    4.484561    4.046864    4.001097
    8.000000    4.496785    4.128244    4.136050
    8.100000    4.646062    4.293299    4.269132
    8.200000    4.843676    4.492640    4.391447
    8.300000    4.999459    4.657928    4.479325
    8.400000    5.068473    4.729729    4.549829
    8.500000    5.081528    4.716939    4.657081
    8.600000    5.113100    4.706768    4.840023
    8.700000    5.221682    4.790218    5.083251
    8.800000    5.374491    4.952179    5.293267
    8.900000    5.465011    5.072495    5.349005
    9.000000    5.464468    5.087796    5.216119
    9.100000    5.445690    5.070025    4.969982
    9.200000    5.449254    5.104571    4.698829
    9.300000    5.442133    5.187940    4.449117
    9.400000    5.387231    5.268393    4.257240
    9.500000    5.289399    5.346925    4.153971
    9.600000    5.185088    5.474736    4.131915
    9.700000    5.090340    5.607558    4.154462
    9.800000    4.987122    5.590717    4.189547
    9.900000    4.880184    5.363439    4.220539
   10.000000    4.803730    5.043167    4.242946
   10.100000    4.747339    4.782894    4.258445
   10.200000    4.647624    4.630824    4.275626
   10.300000    4.503272    4.530781    4.314257
   10.500000    4.363103    4.345379    4.429317
   11.000000    4.175847    4.028065    3.881747
   11.500000    3.627635    3.595425    3.280540
   12.000000    3.196081    3.182079    3.069972
   12.500000    2.731833    2.702868    2.668806
   13.000000    2.186292    2.174865    2.293455
   13.500000    1.793004    1.851587    1.837353
   14.000000    1.461513    1.504470    1.608806
   14.500000    1.249504    1.233206    1.323578
   15.000000    1.076897    1.093988    1.166982
   15.500000    0.993313    0.962454    1.050373
   16.000000    0.839749    0.802056    0.948925
   16.500000    0.739425    0.716707    0.878537
   17.000000    0.724427    0.686528    0.855859
   17.500000    0.652266    0.622384    0.769310
   18.000000    0.564287    0.573516    0.721014
   18.500000    0.567827    0.556047    0.673960
   19.000000    0.545934    0.515577    0.662140
   19.500000    0.460034    0.457056    0.600851
   20.000000    0.444214    0.432963    0.560746
   20.500000    0.406631    0.407244    0.510011
   21.000000    0.371500    0.377117    0.467882
   21.500000    0.345552    0.340449    0.405911
   22.000000    0.325443    0.307963    0.352950
```

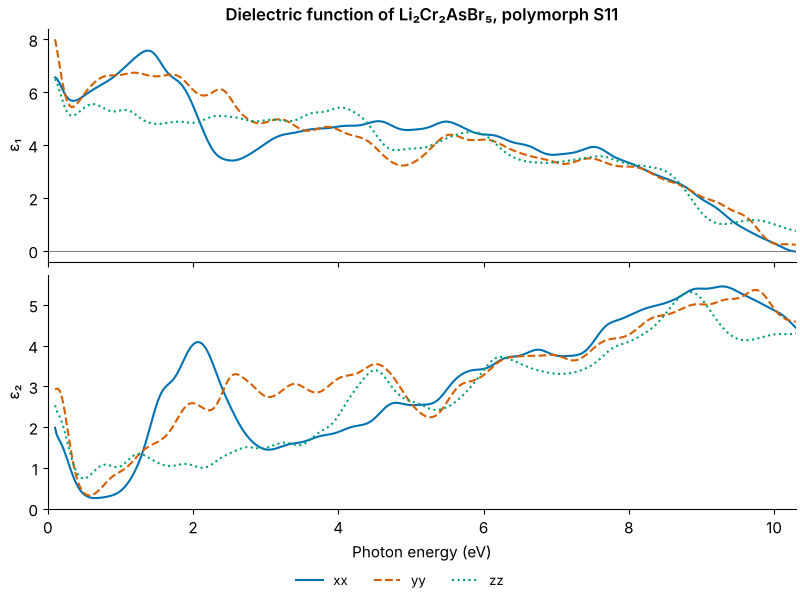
The real (top) and imaginary (bottom) diagonal parts of the dielectric tensor from independent transitions in r²SCAN+rVV10+U, with the free electrons' term. It is drawn from 0.1 eV, with the scales cut.

The table gives the tensor that results, in the axes above, each value as a mean over 0.02 eV. The complex index is n + ik = √ε, the absorption coefficient is α = 4πk/λ, and the reflectance face on is |(√ε − 1)/(√ε + 1)|². In the table n, k and α are those of the mean of the tensor's diagonal, and R is the mean over its three principal polarisations.

| Energy (eV) | ε₁ xx | ε₁ yy | ε₁ zz | ε₂ xx | ε₂ yy | ε₂ zz | n | k | α (1/µm) | R (%) |
| --- | --- | --- | --- | --- | --- | --- | --- | --- | --- | --- |
| 0.2 | 6.12 | 6.39 | 5.70 | 1.53 | 2.69 | 2.09 | 2.499 | 0.421 | 0.85 | 19.5 |
| 0.3 | 5.72 | 5.49 | 5.15 | 1.04 | 1.63 | 1.42 | 2.352 | 0.289 | 0.88 | 16.9 |
| 0.4 | 5.70 | 5.55 | 5.18 | 0.59 | 0.75 | 0.89 | 2.346 | 0.158 | 0.64 | 16.4 |
| 0.5 | 5.87 | 5.92 | 5.41 | 0.35 | 0.38 | 0.74 | 2.397 | 0.103 | 0.52 | 17.0 |
| 0.6 | 6.05 | 6.25 | 5.54 | 0.27 | 0.33 | 0.85 | 2.441 | 0.099 | 0.60 | 17.6 |
| 0.7 | 6.22 | 6.49 | 5.50 | 0.26 | 0.44 | 1.02 | 2.466 | 0.117 | 0.83 | 18.0 |
| 0.8 | 6.38 | 6.62 | 5.35 | 0.29 | 0.63 | 1.08 | 2.477 | 0.135 | 1.09 | 18.2 |
| 0.9 | 6.56 | 6.63 | 5.27 | 0.34 | 0.80 | 1.04 | 2.486 | 0.146 | 1.33 | 18.3 |
| 1.0 | 6.79 | 6.65 | 5.31 | 0.43 | 0.91 | 1.04 | 2.505 | 0.159 | 1.61 | 18.6 |
| 1.1 | 7.05 | 6.71 | 5.31 | 0.62 | 1.04 | 1.18 | 2.528 | 0.187 | 2.09 | 19.0 |
| 1.2 | 7.30 | 6.74 | 5.17 | 0.92 | 1.22 | 1.32 | 2.540 | 0.228 | 2.77 | 19.2 |
| 1.3 | 7.50 | 6.69 | 4.97 | 1.36 | 1.41 | 1.33 | 2.542 | 0.269 | 3.54 | 19.3 |
| 1.4 | 7.57 | 6.62 | 4.84 | 1.95 | 1.54 | 1.24 | 2.538 | 0.310 | 4.40 | 19.3 |
| 1.5 | 7.34 | 6.60 | 4.80 | 2.56 | 1.63 | 1.14 | 2.524 | 0.352 | 5.35 | 19.3 |
| 1.6 | 6.92 | 6.63 | 4.82 | 2.94 | 1.74 | 1.07 | 2.504 | 0.383 | 6.21 | 19.2 |
| 1.7 | 6.60 | 6.67 | 4.86 | 3.12 | 1.95 | 1.05 | 2.492 | 0.409 | 7.05 | 19.3 |
| 1.8 | 6.40 | 6.61 | 4.89 | 3.38 | 2.25 | 1.08 | 2.483 | 0.450 | 8.21 | 19.4 |
| 1.9 | 6.05 | 6.38 | 4.86 | 3.75 | 2.51 | 1.10 | 2.452 | 0.500 | 9.63 | 19.4 |
| 2.0 | 5.48 | 6.09 | 4.84 | 4.03 | 2.59 | 1.06 | 2.399 | 0.533 | 10.81 | 19.1 |
| 2.1 | 4.81 | 5.90 | 4.90 | 4.07 | 2.51 | 1.01 | 2.344 | 0.540 | 11.49 | 18.7 |
| 2.2 | 4.17 | 5.90 | 5.02 | 3.85 | 2.42 | 1.03 | 2.304 | 0.528 | 11.78 | 18.3 |
| 2.3 | 3.71 | 6.05 | 5.09 | 3.43 | 2.49 | 1.14 | 2.284 | 0.515 | 12.01 | 18.0 |
| 2.4 | 3.49 | 6.10 | 5.10 | 2.96 | 2.83 | 1.26 | 2.272 | 0.517 | 12.58 | 17.6 |
| 2.5 | 3.42 | 5.83 | 5.07 | 2.55 | 3.20 | 1.35 | 2.248 | 0.527 | 13.35 | 17.2 |
| 2.6 | 3.43 | 5.41 | 5.04 | 2.19 | 3.30 | 1.43 | 2.214 | 0.522 | 13.74 | 16.6 |
| 2.7 | 3.53 | 5.10 | 4.97 | 1.89 | 3.20 | 1.50 | 2.188 | 0.502 | 13.74 | 16.0 |
| 2.8 | 3.69 | 4.91 | 4.91 | 1.67 | 3.05 | 1.50 | 2.175 | 0.478 | 13.55 | 15.6 |
| 2.9 | 3.87 | 4.82 | 4.90 | 1.53 | 2.88 | 1.48 | 2.175 | 0.451 | 13.25 | 15.5 |
| 3.0 | 4.06 | 4.86 | 4.94 | 1.45 | 2.76 | 1.49 | 2.192 | 0.433 | 13.18 | 15.6 |
| 3.1 | 4.23 | 4.94 | 4.96 | 1.46 | 2.76 | 1.55 | 2.214 | 0.434 | 13.63 | 15.8 |
| 3.2 | 4.36 | 4.98 | 4.94 | 1.51 | 2.86 | 1.61 | 2.227 | 0.448 | 14.52 | 16.1 |
| 3.3 | 4.42 | 4.90 | 4.90 | 1.57 | 3.00 | 1.61 | 2.226 | 0.463 | 15.48 | 16.3 |
| 3.4 | 4.47 | 4.73 | 4.93 | 1.61 | 3.06 | 1.57 | 2.220 | 0.468 | 16.13 | 16.3 |
| 3.5 | 4.53 | 4.58 | 5.05 | 1.63 | 3.00 | 1.57 | 2.222 | 0.465 | 16.51 | 16.3 |
| 3.6 | 4.59 | 4.54 | 5.18 | 1.69 | 2.90 | 1.68 | 2.233 | 0.467 | 17.05 | 16.5 |
| 3.7 | 4.61 | 4.60 | 5.23 | 1.76 | 2.85 | 1.82 | 2.246 | 0.477 | 17.90 | 16.7 |
| 3.8 | 4.63 | 4.68 | 5.26 | 1.80 | 2.92 | 1.94 | 2.257 | 0.491 | 18.93 | 16.9 |
| 3.9 | 4.66 | 4.67 | 5.33 | 1.83 | 3.06 | 2.06 | 2.269 | 0.511 | 20.19 | 17.2 |
| 4.0 | 4.70 | 4.58 | 5.41 | 1.88 | 3.19 | 2.28 | 2.277 | 0.538 | 21.82 | 17.5 |
| 4.1 | 4.73 | 4.45 | 5.39 | 1.95 | 3.26 | 2.57 | 2.276 | 0.569 | 23.66 | 17.8 |
| 4.2 | 4.73 | 4.36 | 5.27 | 2.01 | 3.29 | 2.84 | 2.268 | 0.598 | 25.45 | 17.9 |
| 4.3 | 4.75 | 4.29 | 5.10 | 2.05 | 3.36 | 3.08 | 2.259 | 0.625 | 27.26 | 18.1 |
| 4.4 | 4.82 | 4.16 | 4.83 | 2.10 | 3.47 | 3.29 | 2.244 | 0.658 | 29.33 | 18.2 |
| 4.5 | 4.89 | 3.93 | 4.47 | 2.22 | 3.54 | 3.40 | 2.215 | 0.689 | 31.43 | 18.3 |
| 4.6 | 4.89 | 3.66 | 4.10 | 2.40 | 3.50 | 3.31 | 2.172 | 0.707 | 32.96 | 18.0 |
| 4.7 | 4.79 | 3.43 | 3.87 | 2.55 | 3.35 | 3.08 | 2.127 | 0.704 | 33.53 | 17.4 |
| 4.8 | 4.65 | 3.27 | 3.81 | 2.60 | 3.12 | 2.85 | 2.092 | 0.683 | 33.22 | 16.7 |
| 4.9 | 4.58 | 3.22 | 3.84 | 2.57 | 2.84 | 2.71 | 2.075 | 0.652 | 32.40 | 16.1 |
| 5.0 | 4.57 | 3.30 | 3.87 | 2.54 | 2.59 | 2.64 | 2.074 | 0.624 | 31.64 | 15.8 |
| 5.1 | 4.60 | 3.45 | 3.88 | 2.54 | 2.40 | 2.58 | 2.083 | 0.602 | 31.09 | 15.6 |
| 5.2 | 4.64 | 3.67 | 3.91 | 2.55 | 2.27 | 2.49 | 2.100 | 0.581 | 30.61 | 15.5 |
| 5.3 | 4.73 | 3.95 | 4.01 | 2.59 | 2.25 | 2.43 | 2.133 | 0.568 | 30.51 | 15.8 |
| 5.4 | 4.84 | 4.21 | 4.14 | 2.72 | 2.38 | 2.43 | 2.175 | 0.577 | 31.56 | 16.4 |
| 5.5 | 4.89 | 4.37 | 4.26 | 2.93 | 2.62 | 2.50 | 2.208 | 0.608 | 33.89 | 17.1 |
| 5.6 | 4.82 | 4.37 | 4.37 | 3.15 | 2.89 | 2.60 | 2.222 | 0.648 | 36.78 | 17.7 |
| 5.7 | 4.69 | 4.27 | 4.45 | 3.29 | 3.05 | 2.75 | 2.222 | 0.683 | 39.45 | 18.1 |
| 5.8 | 4.55 | 4.20 | 4.49 | 3.38 | 3.12 | 2.94 | 2.217 | 0.709 | 41.69 | 18.3 |
| 5.9 | 4.45 | 4.19 | 4.48 | 3.41 | 3.17 | 3.15 | 2.215 | 0.732 | 43.78 | 18.5 |
| 6.0 | 4.40 | 4.20 | 4.40 | 3.43 | 3.28 | 3.39 | 2.216 | 0.759 | 46.18 | 18.8 |
| 6.1 | 4.38 | 4.18 | 4.21 | 3.50 | 3.43 | 3.60 | 2.211 | 0.794 | 49.09 | 19.2 |
| 6.2 | 4.33 | 4.08 | 3.96 | 3.61 | 3.59 | 3.71 | 2.193 | 0.829 | 52.10 | 19.4 |
| 6.3 | 4.21 | 3.94 | 3.72 | 3.70 | 3.68 | 3.71 | 2.165 | 0.853 | 54.49 | 19.4 |
| 6.4 | 4.11 | 3.81 | 3.55 | 3.73 | 3.72 | 3.64 | 2.138 | 0.864 | 56.07 | 19.3 |
| 6.5 | 4.05 | 3.70 | 3.44 | 3.75 | 3.74 | 3.56 | 2.118 | 0.870 | 57.28 | 19.2 |
| 6.6 | 3.99 | 3.61 | 3.38 | 3.82 | 3.75 | 3.48 | 2.104 | 0.875 | 58.56 | 19.1 |
| 6.7 | 3.87 | 3.54 | 3.34 | 3.89 | 3.75 | 3.42 | 2.089 | 0.882 | 59.90 | 19.0 |
| 6.8 | 3.73 | 3.48 | 3.33 | 3.89 | 3.76 | 3.37 | 2.073 | 0.886 | 61.03 | 18.9 |
| 6.9 | 3.64 | 3.42 | 3.33 | 3.82 | 3.77 | 3.33 | 2.060 | 0.884 | 61.80 | 18.8 |
| 7.0 | 3.63 | 3.34 | 3.35 | 3.75 | 3.76 | 3.31 | 2.053 | 0.879 | 62.38 | 18.6 |
| 7.1 | 3.66 | 3.29 | 3.38 | 3.74 | 3.71 | 3.31 | 2.051 | 0.874 | 62.89 | 18.6 |
| 7.2 | 3.69 | 3.32 | 3.42 | 3.75 | 3.64 | 3.33 | 2.057 | 0.868 | 63.37 | 18.5 |
| 7.3 | 3.76 | 3.41 | 3.47 | 3.77 | 3.65 | 3.37 | 2.073 | 0.868 | 64.22 | 18.7 |
| 7.4 | 3.86 | 3.48 | 3.51 | 3.87 | 3.76 | 3.44 | 2.095 | 0.880 | 65.97 | 19.1 |
| 7.5 | 3.93 | 3.49 | 3.55 | 4.06 | 3.91 | 3.53 | 2.116 | 0.906 | 68.88 | 19.6 |
| 7.6 | 3.88 | 3.42 | 3.58 | 4.31 | 4.05 | 3.67 | 2.125 | 0.944 | 72.70 | 20.2 |
| 7.7 | 3.72 | 3.31 | 3.54 | 4.50 | 4.14 | 3.83 | 2.118 | 0.982 | 76.61 | 20.7 |
| 7.8 | 3.55 | 3.23 | 3.44 | 4.60 | 4.17 | 3.96 | 2.103 | 1.009 | 79.74 | 21.0 |
| 7.9 | 3.43 | 3.19 | 3.35 | 4.66 | 4.20 | 4.03 | 2.093 | 1.027 | 82.20 | 21.2 |
| 8.0 | 3.33 | 3.18 | 3.29 | 4.73 | 4.27 | 4.09 | 2.089 | 1.045 | 84.74 | 21.4 |
| 8.1 | 3.22 | 3.16 | 3.25 | 4.82 | 4.39 | 4.18 | 2.087 | 1.069 | 87.76 | 21.8 |
| 8.2 | 3.09 | 3.08 | 3.21 | 4.89 | 4.54 | 4.28 | 2.082 | 1.097 | 91.21 | 22.2 |
| 8.3 | 2.96 | 2.95 | 3.17 | 4.95 | 4.66 | 4.40 | 2.072 | 1.127 | 94.78 | 22.6 |
| 8.4 | 2.84 | 2.80 | 3.11 | 4.99 | 4.72 | 4.56 | 2.061 | 1.154 | 98.24 | 23.0 |
| 8.5 | 2.74 | 2.68 | 3.02 | 5.04 | 4.75 | 4.77 | 2.052 | 1.183 | 101.88 | 23.4 |
| 8.6 | 2.64 | 2.59 | 2.83 | 5.11 | 4.80 | 5.00 | 2.042 | 1.217 | 106.04 | 23.9 |
| 8.7 | 2.53 | 2.49 | 2.55 | 5.20 | 4.88 | 5.19 | 2.026 | 1.256 | 110.71 | 24.5 |
| 8.8 | 2.38 | 2.36 | 2.20 | 5.31 | 4.96 | 5.30 | 1.999 | 1.297 | 115.72 | 25.1 |
| 8.9 | 2.17 | 2.20 | 1.81 | 5.39 | 5.01 | 5.29 | 1.959 | 1.334 | 120.36 | 25.6 |
| 9.0 | 1.96 | 2.05 | 1.45 | 5.40 | 5.01 | 5.15 | 1.912 | 1.356 | 123.66 | 25.9 |
| 9.1 | 1.80 | 1.95 | 1.19 | 5.40 | 5.01 | 4.91 | 1.872 | 1.364 | 125.77 | 26.0 |
| 9.2 | 1.63 | 1.86 | 1.05 | 5.43 | 5.05 | 4.65 | 1.841 | 1.370 | 127.78 | 26.0 |
| 9.3 | 1.41 | 1.72 | 1.01 | 5.45 | 5.12 | 4.43 | 1.812 | 1.379 | 130.01 | 26.1 |
| 9.4 | 1.18 | 1.56 | 1.04 | 5.41 | 5.14 | 4.26 | 1.782 | 1.385 | 131.95 | 26.2 |
| 9.5 | 0.98 | 1.44 | 1.09 | 5.32 | 5.16 | 4.16 | 1.759 | 1.387 | 133.59 | 26.2 |
| 9.6 | 0.82 | 1.31 | 1.14 | 5.23 | 5.24 | 4.13 | 1.743 | 1.396 | 135.86 | 26.3 |
| 9.7 | 0.67 | 1.07 | 1.16 | 5.15 | 5.35 | 4.15 | 1.724 | 1.415 | 139.15 | 26.7 |
| 9.8 | 0.53 | 0.73 | 1.15 | 5.05 | 5.34 | 4.19 | 1.692 | 1.436 | 142.60 | 27.2 |
| 9.9 | 0.41 | 0.43 | 1.09 | 4.96 | 5.16 | 4.24 | 1.654 | 1.447 | 145.15 | 27.5 |
| 10.0 | 0.29 | 0.27 | 1.00 | 4.87 | 4.91 | 4.27 | 1.618 | 1.448 | 146.71 | 27.7 |
| 10.1 | 0.15 | 0.25 | 0.91 | 4.77 | 4.72 | 4.28 | 1.588 | 1.445 | 147.91 | 27.7 |
| 10.2 | 0.03 | 0.25 | 0.82 | 4.62 | 4.62 | 4.28 | 1.563 | 1.441 | 149.02 | 27.7 |
| 10.5 | 0.04 | 0.09 | 0.47 | 4.25 | 4.59 | 4.38 | 1.518 | 1.451 | 154.42 | 28.1 |
| 11.0 | -0.47 | -0.70 | -0.24 | 4.25 | 4.21 | 3.90 | 1.356 | 1.520 | 169.42 | 31.0 |
| 11.5 | -0.79 | -0.90 | -0.48 | 3.54 | 3.52 | 3.35 | 1.188 | 1.461 | 170.27 | 31.3 |
| 12.0 | -0.98 | -0.90 | -0.59 | 3.29 | 3.08 | 3.03 | 1.099 | 1.425 | 173.36 | 31.7 |
| 12.5 | -1.31 | -1.21 | -0.79 | 2.74 | 2.81 | 2.67 | 0.962 | 1.424 | 180.44 | 34.5 |
| 13.0 | -1.26 | -1.24 | -0.88 | 2.19 | 2.19 | 2.29 | 0.826 | 1.345 | 177.26 | 35.8 |
| 13.5 | -1.13 | -1.16 | -0.86 | 1.78 | 1.79 | 1.87 | 0.723 | 1.254 | 171.53 | 36.3 |
| 14.0 | -0.97 | -0.97 | -0.74 | 1.44 | 1.47 | 1.56 | 0.650 | 1.146 | 162.64 | 35.6 |
| 14.5 | -0.81 | -0.81 | -0.59 | 1.26 | 1.23 | 1.32 | 0.605 | 1.050 | 154.25 | 34.3 |
| 15.0 | -0.66 | -0.68 | -0.48 | 1.06 | 1.09 | 1.17 | 0.573 | 0.967 | 146.99 | 32.9 |
| 15.5 | -0.54 | -0.58 | -0.37 | 1.01 | 0.98 | 1.06 | 0.563 | 0.903 | 141.86 | 31.0 |
| 16.0 | -0.48 | -0.47 | -0.29 | 0.83 | 0.81 | 0.97 | 0.526 | 0.829 | 134.47 | 30.6 |
| 16.5 | -0.31 | -0.32 | -0.22 | 0.75 | 0.72 | 0.88 | 0.524 | 0.748 | 125.08 | 27.5 |
| 17.0 | -0.26 | -0.26 | -0.14 | 0.72 | 0.70 | 0.83 | 0.530 | 0.708 | 121.91 | 25.6 |
| 17.5 | -0.22 | -0.18 | -0.10 | 0.65 | 0.63 | 0.78 | 0.519 | 0.660 | 117.03 | 24.6 |
| 18.0 | -0.14 | -0.13 | -0.06 | 0.56 | 0.57 | 0.72 | 0.510 | 0.607 | 110.76 | 23.3 |
| 18.5 | -0.03 | -0.06 | 0.00 | 0.56 | 0.54 | 0.67 | 0.529 | 0.559 | 104.78 | 20.3 |
| 19.0 | -0.04 | -0.02 | 0.01 | 0.55 | 0.51 | 0.66 | 0.526 | 0.543 | 104.62 | 20.0 |
| 19.5 | 0.00 | 0.01 | 0.02 | 0.47 | 0.46 | 0.61 | 0.512 | 0.502 | 99.14 | 19.4 |
| 20.0 | 0.05 | 0.05 | 0.04 | 0.45 | 0.43 | 0.56 | 0.514 | 0.466 | 94.38 | 18.1 |
| 20.5 | 0.08 | 0.09 | 0.06 | 0.40 | 0.38 | 0.50 | 0.506 | 0.424 | 88.01 | 17.3 |
| 21.0 | 0.11 | 0.14 | 0.09 | 0.37 | 0.37 | 0.47 | 0.514 | 0.393 | 83.72 | 15.9 |
| 21.5 | 0.15 | 0.16 | 0.08 | 0.36 | 0.35 | 0.41 | 0.513 | 0.364 | 79.29 | 15.3 |
| 22.0 | 0.16 | 0.17 | 0.11 | 0.33 | 0.33 | 0.35 | 0.508 | 0.333 | 74.20 | 14.8 |

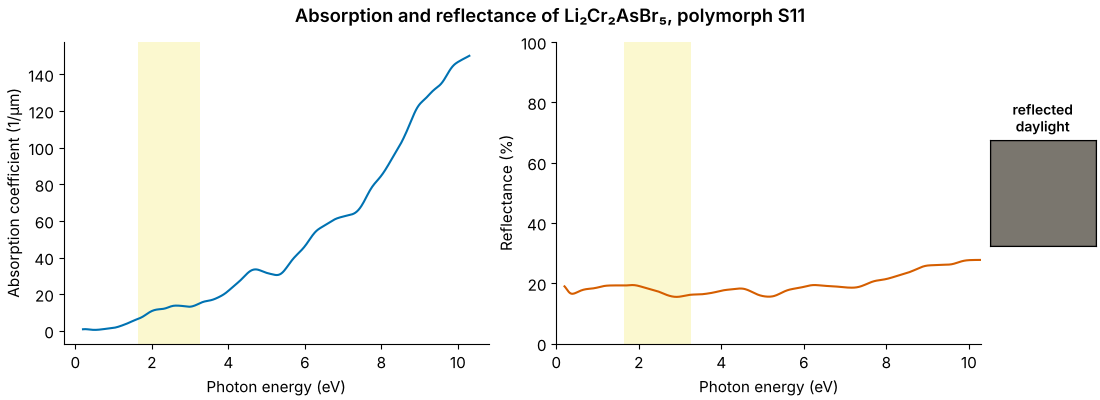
The absorption coefficient of the mean permittivity (left), and the reflectance face on as a mean over polarisations, smoothed by 0.05 eV (middle). Yellow marks the visible range. The square is the colour of reflected daylight.

Reflected daylight has the CIELAB coordinates L* 50, a* 0, b* 5, which is grey.

These are the most prominent peaks of the mean ε₂ between bands below 10 eV, after smoothing by 0.1 eV.

| Energy (eV) | ε₂ |
| --- | --- |
| 2.04 | 2.51 |
| 4.56 | 3.03 |
| 8.90 | 5.19 |

#### Energy loss and films

A fast electron loses energy in proportion to −Im(1/ε), which peaks at a plasmon, where ε₁ passes through zero. A peak at which ε₁ stays far from zero comes from transitions between bands, and the main plasmon can lie above the range shown. Local fields, which are left out, move such peaks. The curve is highest near the end of its range, and isn't reliable there, since local fields can damp such a rise strongly and the calculated bands are running out.

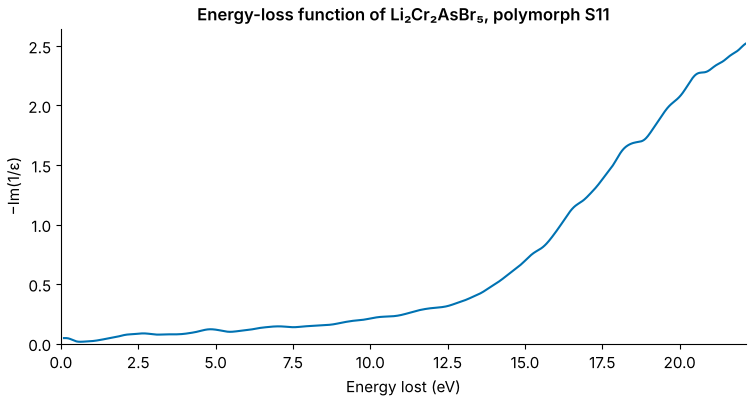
The loss function of the mean permittivity, as fast electrons would see it at small angles, smoothed by 0.1 eV.

A free-standing film of thickness d passes the share |(1 − r²) e^(iδ) / (1 − r² e^(2iδ))|² of the light, with r = (√ε − 1)/(√ε + 1) and δ = 2π √ε d/λ. The table gives it in %, for the mean permittivity.

| Wavelength (nm) | 5 nm | 20 nm | 50 nm |
| --- | --- | --- | --- |
| 193 | 57.9 | 22.0 | 4.5 |
| 248 | 72.3 | 35.5 | 16.9 |
| 355 | 82.2 | 47.5 | 30.6 |
| 405 | 85.3 | 53.0 | 33.5 |
| 486 | 85.4 | 54.0 | 31.6 |
| 589 | 86.9 | 56.8 | 32.7 |
| 656 | 88.3 | 59.2 | 34.0 |
| 1064 | 96.3 | 81.5 | 54.9 |
| 1550 | 98.4 | 91.2 | 72.6 |
| 2500 | 99.3 | 96.2 | 87.2 |

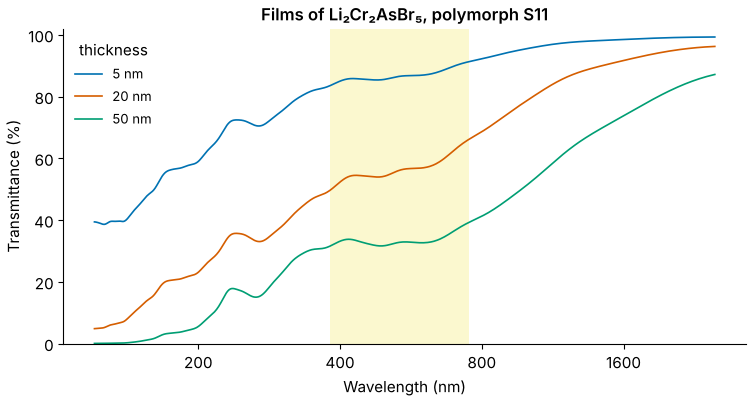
The transmittance of free-standing films of fine grains. Yellow marks the visible range.

#### Error bars

Each value was found again on each mesh alone. Its error bar is their standard deviation. The meshes are close to each other, and all have the same count along a₃, so that covers only part of the sampling's error, and not the smearing, the functional or the assumed damping.

|  | Value | 2×2×2 | 3×2×2 | 3×3×2 | ± |
| --- | --- | --- | --- | --- | --- |
| Plasma energy of the free electrons, as a root mean square (eV) | 0.13 | left out | 0.12 | 0.14 | 0.01 |
| Least principal plasma energy (eV) | 0.10 | left out | 0.06 | 0.12 | 0.04 |
| Greatest principal plasma energy (eV) | 0.15 | left out | 0.16 | 0.15 | 0.00 |
| Reflectance at 193 nm (%) | 19.2 | 19.1 | 19.2 | 19.4 | 0.2 |
| Reflectance at 450 nm (%) | 15.8 | 15.0 | 16.6 | 15.7 | 0.8 |
| Reflectance at 589 nm (%) | 18.7 | 18.9 | 18.6 | 18.7 | 0.1 |
| Reflectance at 1550 nm (%) | 18.2 | 18.2 | 18.1 | 18.2 | 0.1 |

#### Limits

The filling is smeared by 0.2 eV, which lowers the plasma energy of a band not much wider than that. The error bars don't cover it.

Along an axis with only two k-points symmetry can cancel the velocity, so VASP's plasma energy along it is probably too low, and a value near zero isn't a result.

The plasma energy isn't converged with the k-mesh, and so neither is the infrared.

n, k, α, the loss function and the films use the plain mean of ε, which is rough wherever ε₁ has unlike signs along the axes.

## Thermoelectric transport in Li2Cr2AsBr5 (S11)

The bands are VASP's, in r²SCAN, with a Hubbard U where the polymorph has one.

The values are those of state S11, which stands for the polymorph. The bands, and any rates of scattering, are those of the calculation of the carriers.

### From the bands alone

The Seebeck coefficient S is the mean entropy that a carrier takes with it, over its charge. It depends on how the time between collisions changes with energy, and not on its size, so with few carriers, all of one kind, the bands nearly settle it. Rigid bands are filled to each doping. Two simple models show how much it hangs on the scattering: one time for all carriers, and a rate in proportion to the density of states, as sound waves give. σ/τ is the conductivity for each second of that one time. A mean S is tr(σS)/tr σ, in which each direction counts by its conductivity, so off-diagonal terms can put it outside the three entries shown. The second model's rate can turn the sign of S, which is that model's doing and no prediction. Where heat excites about as many carriers as the doping gives, electrons and holes cancel in S, which then hangs on the gap and on the ratio of their times.

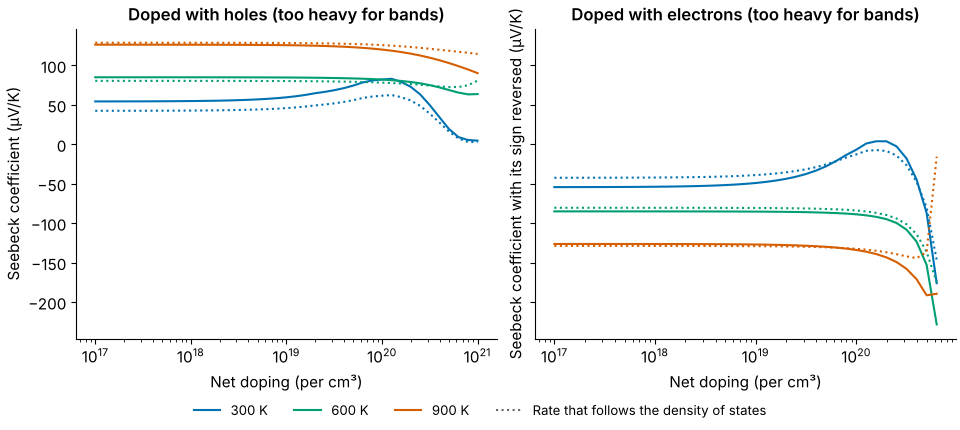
The Seebeck coefficient of Li2Cr2AsBr5 (S11) from its bands alone, for grains side by side. Solid lines give every carrier the same time between collisions, and dotted ones a rate of scattering in proportion to the density of states. Where the carriers are too heavy for bands, the values are only formal.

With holes, which are too heavy for band transport, so that these are formal values, BoltzTraP2's sums give the following, with S in μV/K:

| T (K) | Net doping per cm³ | Fermi level into the band (eV) | S xx | S yy | S zz | Mean S | Mean S in the second model | σ/τ (S/(m s)) |
| --- | --- | --- | --- | --- | --- | --- | --- | --- |
| 300 | 10¹⁷ | −0.024 | +26 | +53 | +83 | +54 | +42 | 2.32×10¹⁷ |
| 300 | 3×10¹⁷ | −0.024 | +26 | +53 | +83 | +54 | +43 | 2.33×10¹⁷ |
| 300 | 10¹⁸ | −0.024 | +26 | +54 | +84 | +55 | +43 | 2.33×10¹⁷ |
| 300 | 3×10¹⁸ | −0.024 | +27 | +55 | +84 | +56 | +43 | 2.33×10¹⁷ |
| 300 | 10¹⁹ | −0.022 | +30 | +58 | +87 | +60 | +46 | 2.36×10¹⁷ |
| 300 | 3×10¹⁹ | −0.018 | +37 | +66 | +92 | +68 | +52 | 2.45×10¹⁷ |
| 300 | 10²⁰ | −0.004 | +57 | +83 | +91 | +82 | +62 | 2.95×10¹⁷ |
| 300 | 3×10²⁰ | +0.026 | +55 | +67 | +36 | +53 | +41 | 4.43×10¹⁷ |
| 300 | 10²¹ | +0.102 | +65 | +2 | −68 | +5 | +3 | 5.04×10¹⁷ |
| 600 | 10¹⁷ | −0.035 | +115 | +87 | +63 | +85 | +80 | 2.89×10¹⁷ |
| 600 | 3×10¹⁷ | −0.035 | +115 | +87 | +62 | +85 | +80 | 2.89×10¹⁷ |
| 600 | 10¹⁸ | −0.035 | +115 | +87 | +62 | +85 | +80 | 2.89×10¹⁷ |
| 600 | 3×10¹⁸ | −0.035 | +115 | +87 | +62 | +85 | +80 | 2.90×10¹⁷ |
| 600 | 10¹⁹ | −0.034 | +115 | +87 | +62 | +85 | +80 | 2.92×10¹⁷ |
| 600 | 3×10¹⁹ | −0.030 | +115 | +86 | +60 | +84 | +80 | 2.97×10¹⁷ |
| 600 | 10²⁰ | −0.019 | +118 | +82 | +53 | +82 | +78 | 3.17×10¹⁷ |
| 600 | 3×10²⁰ | +0.011 | +127 | +72 | +32 | +76 | +75 | 3.73×10¹⁷ |
| 600 | 10²¹ | +0.094 | +146 | +37 | −37 | +64 | +81 | 5.33×10¹⁷ |
| 900 | 10¹⁷ | −0.058 | +184 | +117 | +75 | +126 | +129 | 2.78×10¹⁷ |
| 900 | 3×10¹⁷ | −0.058 | +184 | +117 | +75 | +126 | +129 | 2.78×10¹⁷ |
| 900 | 10¹⁸ | −0.058 | +184 | +117 | +75 | +126 | +129 | 2.78×10¹⁷ |
| 900 | 3×10¹⁸ | −0.057 | +184 | +116 | +75 | +126 | +129 | 2.79×10¹⁷ |
| 900 | 10¹⁹ | −0.056 | +184 | +116 | +74 | +126 | +128 | 2.81×10¹⁷ |
| 900 | 3×10¹⁹ | −0.052 | +183 | +114 | +71 | +124 | +128 | 2.87×10¹⁷ |
| 900 | 10²⁰ | −0.040 | +180 | +109 | +63 | +120 | +126 | 3.07×10¹⁷ |
| 900 | 3×10²⁰ | −0.008 | +174 | +96 | +43 | +110 | +121 | 3.63×10¹⁷ |
| 900 | 10²¹ | +0.083 | +147 | +67 | −11 | +90 | +115 | 5.52×10¹⁷ |

With four different tenths of the k-points left out of the fit, the mean S at 300 K and 10¹⁹ holes per cm³ is +56.9, +57.8, +64.8 and +56.3.

With electrons, which are too heavy for band transport, so that these are formal values, BoltzTraP2's sums give the following, with S in μV/K:

| T (K) | Net doping per cm³ | Fermi level into the band (eV) | S xx | S yy | S zz | Mean S | Mean S in the second model | σ/τ (S/(m s)) |
| --- | --- | --- | --- | --- | --- | --- | --- | --- |
| 300 | 10¹⁷ | −0.021 | +25 | +53 | +83 | +54 | +42 | 2.32×10¹⁷ |
| 300 | 3×10¹⁷ | −0.021 | +25 | +53 | +83 | +54 | +42 | 2.32×10¹⁷ |
| 300 | 10¹⁸ | −0.021 | +25 | +53 | +83 | +54 | +42 | 2.32×10¹⁷ |
| 300 | 3×10¹⁸ | −0.020 | +24 | +52 | +82 | +53 | +41 | 2.31×10¹⁷ |
| 300 | 10¹⁹ | −0.019 | +22 | +49 | +79 | +49 | +39 | 2.29×10¹⁷ |
| 300 | 3×10¹⁹ | −0.014 | +14 | +40 | +71 | +39 | +32 | 2.23×10¹⁷ |
| 300 | 10²⁰ | 0.000 | −1 | +16 | +32 | +7 | +13 | 2.26×10¹⁷ |
| 300 | 3×10²⁰ | +0.033 | +26 | +29 | +8 | +14 | +24 | 2.62×10¹⁷ |
| 600 | 10¹⁷ | −0.010 | +115 | +87 | +63 | +85 | +80 | 2.89×10¹⁷ |
| 600 | 3×10¹⁷ | −0.010 | +115 | +87 | +63 | +85 | +80 | 2.89×10¹⁷ |
| 600 | 10¹⁸ | −0.010 | +115 | +87 | +63 | +85 | +81 | 2.89×10¹⁷ |
| 600 | 3×10¹⁸ | −0.009 | +115 | +88 | +63 | +85 | +81 | 2.88×10¹⁷ |
| 600 | 10¹⁹ | −0.008 | +114 | +88 | +63 | +85 | +81 | 2.87×10¹⁷ |
| 600 | 3×10¹⁹ | −0.005 | +114 | +89 | +65 | +86 | +81 | 2.81×10¹⁷ |
| 600 | 10²⁰ | +0.007 | +114 | +94 | +71 | +89 | +84 | 2.63×10¹⁷ |
| 600 | 3×10²⁰ | +0.045 | +127 | +117 | +94 | +106 | +99 | 2.07×10¹⁷ |
| 900 | 10¹⁷ | +0.013 | +184 | +117 | +75 | +126 | +129 | 2.78×10¹⁷ |
| 900 | 3×10¹⁷ | +0.013 | +184 | +117 | +75 | +126 | +129 | 2.78×10¹⁷ |
| 900 | 10¹⁸ | +0.013 | +184 | +117 | +75 | +126 | +129 | 2.78×10¹⁷ |
| 900 | 3×10¹⁸ | +0.013 | +184 | +117 | +75 | +127 | +129 | 2.77×10¹⁷ |
| 900 | 10¹⁹ | +0.014 | +185 | +117 | +76 | +127 | +129 | 2.75×10¹⁷ |
| 900 | 3×10¹⁹ | +0.018 | +186 | +119 | +79 | +128 | +130 | 2.69×10¹⁷ |
| 900 | 10²⁰ | +0.032 | +189 | +126 | +88 | +134 | +133 | 2.48×10¹⁷ |
| 900 | 3×10²⁰ | +0.077 | +207 | +150 | +121 | +156 | +141 | 1.83×10¹⁷ |

With four different tenths of the k-points left out of the fit, the mean S at 300 K and 10¹⁹ electrons per cm³ is +47.0, +47.4, +54.4 and +45.1.

### Limits

The error bar on a Seebeck coefficient from the bands alone is its largest change when a tenth of the k-points is left out of the fit. That covers the sampling alone, and not the functional or the model. Heat excites so many carriers across this gap that a net doping of 10¹⁷ means 6.9×10¹⁹ holes or 6.9×10¹⁹ electrons per cm³ at 300 K, and the masses are for those. U − J is 2.1 eV on Cr d, as fixed by matching HSE06's moment in this compound. In the run that relaxed it, with no Hubbard term, the cell was a metal. The moments were started parallel, as in the lowest of the calculated orders, with a net 48 μB, and the cell ended with 46.0. That state is kept at every temperature. That parts the two spins' edges by 558 meV for holes and 750 meV for electrons. Once heat disorders the moments both spins would count alike, which can double a band's effective density of states and add up to (k/e) ln 2 to the size of its Seebeck coefficient. Any open shell's filling is the one in which the run settled, and wasn't compared with others. No power factor is given. Moments that heat has disordered would scatter the carriers and change their bands, which this calculation leaves out. The holes are so heavy that they may hop, and the Seebeck coefficient of a band then doesn't apply. The electrons are so heavy that they may hop, and the Seebeck coefficient of a band then doesn't apply. The bands are taken as rigid, and as they are at 0 K. Whether the crystal can be doped so far, or survives these temperatures, isn't decided here.
